# Simulated properties of MnSnOF6, polymorph S1

The nominal charges in MnSnOF6 are Mn +4, Sn +4, O -2 and F -1. A structure search gave the polymorphs and their orderings their names. “The learned potential” is the interatomic potential of that search. Our DFT code, like VASP, is a plane-wave DFT code. These logs supplement a report on the compound, whose other calculations supply the inputs that aren't derived here.

S1, an ordered state, as relaxed in r²SCAN+rVV10 with no U, in fractional coordinates:
P1; a 5.960, b 8.123, c 11.880, α 90.0, β 75.5, γ 90.0
Mn 0.686 0.980 0.620
Mn 0.306 0.480 0.380
Mn 0.068 0.480 0.858
Mn 0.925 0.980 0.142
Sn 0.307 0.980 0.379
Sn 0.686 0.480 0.621
Sn 0.067 0.980 0.859
Sn 0.926 0.480 0.141
O 0.521 0.234 0.948
O 0.523 0.726 0.948
O 0.469 0.225 0.053
O 0.470 0.734 0.052
F 0.134 0.976 0.258
F 0.391 0.481 0.742
F 0.601 0.978 0.258
F 0.858 0.483 0.743
F 0.507 0.476 0.502
F 0.486 0.984 0.498
F 0.623 0.481 0.256
F 0.880 0.977 0.744
F 0.790 0.981 0.992
F 0.922 0.724 0.145
F 0.070 0.223 0.853
F 0.113 0.483 0.256
F 0.203 0.480 0.008
F 0.211 0.981 0.992
F 0.687 0.237 0.623
F 0.307 0.737 0.384
F 0.924 0.237 0.147
F 0.369 0.978 0.744
F 0.069 0.736 0.856
F 0.782 0.479 0.008
F 0.985 0.478 0.503
F 0.008 0.982 0.498
F 0.686 0.723 0.617
F 0.305 0.223 0.378
Mn has 6 F at 2.07–2.14 Å; Sn has 6 F at 1.97–1.98 Å; O–O contacts of 1.21 Å.
By those neighbours, no two Mn share an anion; no two Sn share an anion. All the bonds between cations and anions together form isolated groups and a three-dimensional network.

A calculation below may use another cell or other axes, or relax the structure again.

## Magnetism of MnSnOF6, polymorph S1

These runs look for the magnetic ground state. They fix a Hubbard U, try several fillings of the open shells, and go on to compare spin orders where there are any to compare.

Starting structure, polymorph S1, as r²SCAN+rVV10 relaxed it
atoms  volume (Å³ an atom)
36     15.467

Our DFT code, linear response in r²SCAN+U, polymorph S1, in a first state, with U in = Mn 4.0 eV, cell repeated 2×1×1
Crystal: 72 atoms, lattice volume = 1113.611 Å³
Mn (atom 28 and its equivalents): n₀ = 5.1338, χ₀ = -0.0291 eV⁻¹, χ = -0.0271 eV⁻¹, U = 2.647 eV
Mn (atom 29 and its equivalents): n₀ = 5.1337, χ₀ = -0.0291 eV⁻¹, χ = -0.0270 eV⁻¹, U = 2.648 eV
Mn (atom 30 and its equivalents): n₀ = 5.1435, χ₀ = -0.0290 eV⁻¹, χ = -0.0270 eV⁻¹, U = 2.500 eV
Mn (atom 31 and its equivalents): n₀ = 5.1435, χ₀ = -0.0290 eV⁻¹, χ = -0.0270 eV⁻¹, U = 2.501 eV

Mean energy of the shell's filled levels (eV), polymorph S1, and the U at which r²SCAN+U meets HSE06: U in + (HSE06 − at U in) / (at U in + 1 − at U in)
element  measured from                      HSE06  at U in  at U in + 1  U (eV)
Mn       the mean of the filled F p levels  3.009  1.354    0.824        0.88

Our DFT code, linear response in r²SCAN+U, polymorph S1, in the lowest state of an earlier search, with U in = Mn 0.88 eV, cell repeated 2×1×1
Crystal: 72 atoms, lattice volume = 1113.611 Å³
Mn (atom 28 and its equivalents): n₀ = 5.1601, χ₀ = -0.0431 eV⁻¹, χ = -0.0375 eV⁻¹, U = 3.497 eV
Mn (atom 29 and its equivalents): n₀ = 5.1600, χ₀ = -0.0431 eV⁻¹, χ = -0.0374 eV⁻¹, U = 3.497 eV
Mn (atom 30 and its equivalents): n₀ = 5.1731, χ₀ = -0.0424 eV⁻¹, χ = -0.0372 eV⁻¹, U = 3.305 eV
Mn (atom 31 and its equivalents): n₀ = 5.1731, χ₀ = -0.0424 eV⁻¹, χ = -0.0372 eV⁻¹, U = 3.307 eV

Our DFT code, linear response in r²SCAN+U, polymorph S1, in the lowest state of an earlier search, with U in = Mn 3.4 eV, cell repeated 2×1×1
Crystal: 72 atoms, lattice volume = 1113.611 Å³
Mn (atom 28 and its equivalents): n₀ = 5.1386, χ₀ = -0.0312 eV⁻¹, χ = -0.0287 eV⁻¹, U = 2.795 eV
Mn (atom 29 and its equivalents): n₀ = 5.1385, χ₀ = -0.0312 eV⁻¹, χ = -0.0287 eV⁻¹, U = 2.795 eV
Mn (atom 30 and its equivalents): n₀ = 5.1488, χ₀ = -0.0310 eV⁻¹, χ = -0.0287 eV⁻¹, U = 2.638 eV
Mn (atom 31 and its equivalents): n₀ = 5.1488, χ₀ = -0.0310 eV⁻¹, χ = -0.0287 eV⁻¹, U = 2.639 eV

Our DFT code, linear response in r²SCAN+U, polymorph S1, in the lowest state of the search below, with U in = Mn 2.72 eV, cell repeated 2×1×1
Crystal: 72 atoms, lattice volume = 1113.611 Å³
Mn (atom 28 and its equivalents): n₀ = 5.1442, χ₀ = -0.0339 eV⁻¹, χ = -0.0308 eV⁻¹, U = 2.972 eV
Mn (atom 29 and its equivalents): n₀ = 5.1441, χ₀ = -0.0339 eV⁻¹, χ = -0.0308 eV⁻¹, U = 2.971 eV
Mn (atom 30 and its equivalents): n₀ = 5.1551, χ₀ = -0.0336 eV⁻¹, χ = -0.0307 eV⁻¹, U = 2.803 eV
Mn (atom 31 and its equivalents): n₀ = 5.1551, χ₀ = -0.0336 eV⁻¹, χ = -0.0307 eV⁻¹, U = 2.804 eV

U by element, polymorph S1. The U used comes from the state before the last search, as the mean over that element's sites, and the last column is how far it moves when recalculated in that search's lowest state
element  U used (eV)  from             change (eV)
Mn       2.72         linear response  0.17

Occupation-matrix control in r²SCAN+U, polymorph S1, Mn with 3 electrons: 12 of 12 starts converged, and the lowest 10 end within 1 meV an ion of each other
above lowest (eV an ion)  gap (eV)  moments (μB)
0.0000                    2.80      O |m| 0.57 to 0.57 Mn |m| 4.24 to 4.26

Our DFT code, U-ramping in r²SCAN+U, polymorph S1 (some columns)
ramp step   1: up U = 0.0000 eV  F+E_penalty+E_count = -61488.08982907 eV  (n_scf = 23, accepted)
ramp step   2: up U = 0.2500 eV  F+E_penalty+E_count = -61487.96596652 eV  (n_scf = 10, accepted)
ramp step   3: up U = 0.5000 eV  F+E_penalty+E_count = -61487.84451061 eV  (n_scf = 10, accepted)
ramp step   4: up U = 1.0000 eV  F+E_penalty+E_count = -61487.60849202 eV  (n_scf = 10, accepted)
ramp step   5: up U = 1.5000 eV  F+E_penalty+E_count = -61487.38116712 eV  (n_scf = 11, accepted)
ramp step   6: up U = 2.2500 eV  F+E_penalty+E_count = -61487.05531659 eV  (n_scf = 11, accepted)
ramp step   7: up U = 2.7200 eV  F+E_penalty+E_count = -61486.85975503 eV  (n_scf = 11, accepted)

The routes to the ground state at that U, polymorph S1. Each is named for its start, which the run is free to leave. The fillings tried have the nominal charge's count of electrons, or one within an electron of it. Where none of them beat the state that the search began with, an element's lowest filling is that state's
route                          E (eV)        gap (eV)  moments (μB)
lowest of all                  -61486.88272  2.991     O +0.57,+0.57,+0.57,+0.57 Mn +4.26,-4.26,-4.24,+4.24
each element's lowest filling  -61486.85975  2.799     O +0.57,+0.57,+0.57,+0.57 Mn +4.26,+4.26,+4.24,+4.24
Our code's search              -61486.88272  2.991     O +0.57,+0.57,+0.57,+0.57 Mn +4.26,-4.26,-4.24,+4.24
U-ramping                      -61486.85976  2.8       O +0.57,+0.57,+0.57,+0.57 Mn +4.26,+4.26,+4.24,+4.24

The state that goes on, after relaxation of the cell and atoms in r²SCAN+U+D4, polymorph S1
state      atoms  volume (Å³ an atom)  space group  E (eV)        gap (eV)  moments (μB)
filling 1  36     15.689               C2/m         -61488.64385  2.783     O +0.57,+0.57,+0.57,+0.56 Mn +4.29,+4.29,+4.27,+4.27

The primitive cell to which the supercells and wavevectors below refer, and its spins, polymorph S1
a =   5.9904   0.0003   0.0008  (Å; length 5.990)
b =   0.0012   8.1593   0.0017  (Å; length 8.159)
c =   2.9924   0.0101  11.5559  (Å; length 11.937)
element  fractional position   moment (μB)
O        0.5221 0.2349 0.9484  +0.57
O        0.5221 0.7259 0.9494  +0.57
Mn       0.6867 0.9801 0.6196  +4.29
Mn       0.3066 0.4804 0.3799  +4.29
Mn       0.0677 0.4795 0.8575  +4.27
Mn       0.9256 0.9809 0.1420  +4.27

Collinear spin orders in r²SCAN+U, polymorph S1, with each oxygen molecule as one spin at its centre: the lowest 14 of 31, each against parallel spins in its own supercell (rows of the matrix on the primitive cell)
supercell    spins         above parallel (meV a primitive cell)  gap (eV)
100/010/002  uuudduddduud  -20.384                                2.98
100/010/001  ududdu        -19.675                                3.01
100/010/001  udduud        -19.585                                3.01
100/010/001  uuduud        -18.961                                2.98
100/010/001  uuuddu        -18.756                                2.98
100/010/001  uuuudd        -17.132                                2.92
101/011/002  ududududdudu  -16.960                                3.01
101/011/002  uuududdddudu  -16.816                                3.00
100/010/001  uduudd        -16.232                                2.95
101/011/002  uuuudduudduu  -16.205                                2.98
100/010/001  uddduu        -16.034                                2.95
100/010/001  uududd        -15.483                                2.91
100/010/001  uuuddd        -15.474                                2.91
101/011/002  uduuuuuddddd  -14.654                                3.01

The order that is called the lowest from here on, polymorph S1
uuudduddduud in 100/010/002

Heisenberg fit, E = −Σ J s·s′ over pairs of unit spins within 7.0 Å, polymorph S1: 31 orders, rms energy 14.169 meV, rms miss of an order that is left out 0.168 meV
pair   distance (Å)  pairs a cell  J (meV)  error (meV)
Mn–Mn  5.23–5.23     1             -0.082   0.028
Mn–Mn  5.25–5.25     1             -0.139   0.026
Mn–Mn  5.52–5.52     2             -0.568   0.015
Mn–Mn  5.76–5.77     12            -0.711   0.004
Mn–Mn  5.99–5.99     4             -0.461   0.009
Mn–Mn  6.74–6.74     4             -0.040   0.009
Mn–O   3.97–3.99     7             -0.206   0.007
Mn–O   3.99–3.99     1             -0.105   0.027
Mn–O   4.82–4.84     2             0.042    0.018
Mn–O   4.85–4.86     2             0.050    0.017
Mn–O   7.00–7.00     2             0.011    0.015
O–O    4.08–4.08     2             -0.194   0.014
O–O    5.99–5.99     2             0.021    0.023

Classical Monte Carlo on the fitted couplings, without anisotropy, polymorph S1. The order parameter m is the root of the spins' share in their strongest wavevector, and the other columns are the largest cell's. χ is from the net moment's mean square with nothing subtracted, so in a cell with a net moment it grows with the cell
T (K)  m, 288 spins  m, 1152 spins  m, 3456 spins  C (k_B a spin)  χ (μB/T a spin)  net moment / saturation  wavevector
2.03   0.803         0.794          0.792          1.12            0.0907           0.004                    0 0 0.5
2.7    0.750         0.739          0.734          1.17            0.0984           0.005                    0 0 0.5
3.58   0.682         0.665          0.659          0.80            0.0966           0.006                    0 0 0.5
4.75   0.596         0.561          0.555          1.11            0.0888           0.007                    0 0 0.5
5.88   0.489         0.450          0.438          1.00            0.091            0.007                    0 0 0.5
7.8    0.325         0.210          0.145          0.71            0.0867           0.008                    0 0 0.333
10     0.268         0.155          0.096          0.34            0.0785           0.009                    0.083 0 0.667
12.8   0.258         0.142          0.086          0.22            0.0735           0.010                    0.083 0 0.5

Peaks in that Monte Carlo, polymorph S1
spins  peak of m's variance (K)  maximum of smoothed C (K)  its height (k_B a spin)
288    6.47                      6.77                       1.11
1152   6.61                      2                          1.12
3456   6.72                      6.77                       1.20
peak of m's variance for 8 sets of couplings drawn from the fit's errors, each cooled through half as many temperatures, 288 spins (K): 6.49, 6.51, 6.59, 6.61, 6.92, 6.63, 6.54, 6.53
their standard deviation (K): 0.14
m at the lowest temperature (0.569 K), from the smallest cell to the largest: 0.937, 0.934, 0.933
the largest cell's strongest wavevector at the 37 temperatures below the peak: 0 0 0.5 at 37
its highest m there: 0.933

The lowest order after its own relaxation in r²SCAN+U+D4, polymorph S1. A supercell has its own k-mesh, so this energy doesn't compare with the primitive cell's
state         atoms  volume (Å³ an atom)  space group  E (eV)         gap (eV)  moments (μB)
lowest order  72     15.689               C2/m         -122977.32738  2.983     O +0.57,+0.57,-0.57,-0.56,-0.57,-0.57,+0.57,+0.56 Mn +4.28,-4.28,-4.27,+4.27,-4.28,+4.28,+4.27,-4.27



Our DFT code, the lowest of the runs with spin–orbit coupling, polymorph S1. Fully relativistic potentials give this energy a zero of its own
Magnetization: |M| = 0.0000 μB,  M = (+0.0000, +0.0000, -0.0000) μB
E sigma→0 (E₀):  -122880.795376 eV
--- Hubbard shell moments (per corrected site; Tr N in electrons; μ in μ_B) ---
  shell 0 (Mn): Tr N=5.1386  μ_S=(+4.7944, -0.0000, -0.0000)  μ_L=(+0.0001, +0.0000, +0.0000)  μ=(+4.7945, +0.0000, -0.0000)
  shell 1 (Mn): Tr N=5.1386  μ_S=(-4.7944, +0.0000, +0.0000)  μ_L=(-0.0001, -0.0000, -0.0000)  μ=(-4.7945, -0.0000, -0.0000)
  shell 2 (Mn): Tr N=5.1488  μ_S=(-4.7960, +0.0000, +0.0000)  μ_L=(-0.0003, -0.0000, -0.0000)  μ=(-4.7963, -0.0000, -0.0000)
  shell 3 (Mn): Tr N=5.1488  μ_S=(+4.7959, -0.0000, -0.0000)  μ_L=(+0.0003, +0.0000, +0.0000)  μ=(+4.7963, +0.0000, -0.0000)
  shell 4 (Mn): Tr N=5.1386  μ_S=(-4.7944, +0.0000, +0.0000)  μ_L=(-0.0001, -0.0000, -0.0000)  μ=(-4.7945, -0.0000, +0.0000)
  (the other shells' lines are left out)

Our DFT code, high-frequency dielectric response in HSE06, polymorph S1
The run left the spins that it started with, so it sets no share of exact exchange, and the final method is HSE06+D4.

On the structure relaxed in HSE06+D4, polymorph S1 (72 atoms, C2/m, 15.645 Å³ an atom). The gaps are between the points of a coarse k-mesh, and so are upper limits
method and order          E (eV)         gap (eV)  net moment (μB)  moments (μB)
HSE06+D4, lowest order    -122762.26411  4.3       -4.0             O -0.55,-0.55,+0.55,-0.55,+0.55,-0.55,-0.55,-0.55 Mn +4.28,-4.28,-4.27,+4.27,-4.28,+4.28,+4.27,-4.27
HSE06+D4, parallel spins  -122762.23377  4.04      40.0             O +0.55,-0.55,+0.55,-0.55,+0.55,-0.55,+0.55,-0.55 Mn +4.28,+4.28,+4.27,+4.27,+4.28,+4.28,+4.27,+4.27
runs in which some moments turned over or changed size, to under a third, and which so ended in another state than they started in: that relaxation; the first row; the second row
runs in which an O₂ molecule lost its spin, a fault of convergence that leaves the energy too high and can make the gap far too small: that relaxation

The lowest order's own cell after that relaxation, and its moments over 0.3 μB, polymorph S1. Some moments turned over or were lost in that relaxation, so this is no longer the lowest order
a =   6.0087   0.0001   0.0006  (Å; length 6.009)
b =   0.0009   8.1403   0.0009  (Å; length 8.140)
c =  -0.0060   0.0176  23.0296  (Å; length 23.030)
element  fractional position   moment (μB)
O        0.9966 0.7261 0.4743  +0.55
O        0.4965 0.2258 0.0258  -0.55
O        0.4965 0.7344 0.0258  -0.55
Mn       0.9965 0.9801 0.3096  +4.28
Mn       0.4966 0.4804 0.1903  -4.28
Mn       0.4965 0.4797 0.4285  -4.27
Mn       0.9965 0.9808 0.0713  +4.27
O        0.4964 0.2345 0.9744  -0.55
O        0.4966 0.7261 0.9743  -0.55
O        0.9965 0.7344 0.5258  +0.55
Mn       0.4965 0.9800 0.8096  -4.28
Mn       0.9966 0.4803 0.6903  +4.28
Mn       0.9965 0.4797 0.9285  +4.27
Mn       0.4965 0.9807 0.5713  -4.27

Our DFT code, HSE06+D4, polymorph S1: the lowest order once more, with slower mixing and whole bands filled, since none of the final hybrid runs ended in it. It is on the structure that r²SCAN+U+D4 relaxed, at 500 eV and on a 2×2×1 k-mesh
Crystal: 72 atoms, lattice volume = 1129.601 Å³
Magnetization: 0.0000 μB (308.0000 up, 308.0000 down)
Absolute magnetization: 48.0870 μB (∫|ρ↑−ρ↓|, with the PAW one-centre terms)
E sigma→0 (E₀):  -122762.212116 eV
gap on that mesh (eV): 4.309
element  moment in r²SCAN+U (μB)  in HSE06 (μB)
O        +0.57                    +0.56
O        +0.57                    +0.56
O        -0.56                    -0.56
O        -0.56                    -0.56
Mn       +4.28                    +4.29
Mn       -4.28                    -4.29
Mn       -4.27                    -4.27
Mn       +4.27                    +4.27
O        -0.57                    -0.56
O        -0.57                    -0.56
O        +0.56                    +0.56
O        +0.56                    +0.56
Mn       -4.28                    -4.29
Mn       +4.28                    +4.29
Mn       +4.27                    +4.27
Mn       -4.27                    -4.27

### Limits

An order is the lowest only among the collinear ones that were tried, and on the one state of the open shells that they started from. Any temperature is for classical spins with fitted couplings. For an open f shell that isn't half filled, those leave out the shell's large anisotropy, and the temperature is no prediction.

## Charges and bonding of MnSnOF6 in polymorph S1

It is one ordered structure, in space group P1.

Bader's analysis divides space at the surfaces across which the electron density has no gradient, so that each nucleus has a basin. The basins were found in the density of all electrons, rebuilt from the projector-augmented waves, with the weights of Yu and Trinkle in critic2. The smooth valence density was then added up in them, since a grid can't resolve the cusps at the nuclei.

The cell has 36 atoms, and these vectors in Å, which fix the axes x, y and z and all fractional coordinates: a₁ = (5.9597, -0.0002, 0.0002); a₂ = (0.0004, 8.1233, -0.0010); a₃ = (2.9760, 0.0060, 11.5013). The density is that of r²SCAN+rVV10 in VASP at 600 eV, on a 3×2×2 mesh of k-points, and is tabulated on a grid of 100×144×200 points. A Hubbard U − J of 1.7 eV on the d shell of Mn is added, as calculated in VASP for this composition, chosen within the range tried to match HSE06's moment, and the structure is kept as it was relaxed, without a U and with the relaxation's own spins. The spins are in the lowest collinear order that was found for a cell of 36 atoms, with opposed sublattices.

```
       N       E                     dE             d eps       ncg     rms          rms(c)
DAV:   1     0.944459696937E+04    0.94446E+04   -0.11099E+05 11056   0.863E+03
DAV:   2     0.397853755834E+04   -0.54661E+04   -0.48100E+04  8972   0.230E+03
DAV:   3     0.945734552066E+03   -0.30328E+04   -0.28719E+04 10152   0.973E+02
DAV:   4    -0.878456721500E+02   -0.10336E+04   -0.95929E+03 11512   0.666E+02
DAV:   5    -0.369233006634E+03   -0.28139E+03   -0.26317E+03 11788   0.519E+02
DAV:   6    -0.449197649908E+03   -0.79965E+02   -0.76078E+02 12032   0.320E+02    0.687E+01
DAV:   7    -0.333327719704E+03    0.11587E+03   -0.27924E+02 11776   0.215E+02    0.440E+01
DAV:   8    -0.339252401471E+03   -0.59247E+01   -0.61076E+01 12032   0.101E+02    0.354E+01
DAV:   9    -0.337750146391E+03    0.15023E+01   -0.45187E+01 12008   0.101E+02    0.178E+01
DAV:  10    -0.339658090944E+03   -0.19079E+01   -0.12644E+01 11824   0.570E+01    0.133E+01
DAV:  11    -0.340143908768E+03   -0.48582E+00   -0.29548E+00 11712   0.228E+01    0.572E+00
DAV:  12    -0.340113563916E+03    0.30345E-01   -0.10183E+00 11368   0.169E+01    0.372E+00
DAV:  13    -0.340138922646E+03   -0.25359E-01   -0.36300E-01 11944   0.611E+00    0.204E+00
DAV:  14    -0.340149044587E+03   -0.10122E-01   -0.12392E-01 11312   0.639E+00    0.164E+00
DAV:  15    -0.340141535660E+03    0.75089E-02   -0.43124E-02 11528   0.332E+00    0.428E-01
DAV:  16    -0.340143368695E+03   -0.18330E-02   -0.20637E-02 11872   0.173E+00    0.257E-01
DAV:  17    -0.340143671530E+03   -0.30283E-03   -0.48551E-03 11192   0.981E-01    0.961E-02
DAV:  18    -0.340143839315E+03   -0.16779E-03   -0.13414E-03 11856   0.378E-01    0.628E-02
DAV:  19    -0.340143933184E+03   -0.93869E-04   -0.43374E-04  9592   0.214E-01    0.382E-02
DAV:  20    -0.340143963285E+03   -0.30101E-04   -0.15663E-04  6536   0.120E-01    0.269E-02
DAV:  21    -0.340143997838E+03   -0.34553E-04   -0.62572E-05  5480   0.717E-02    0.755E-03
DAV:  22    -0.340144004433E+03   -0.65943E-05   -0.25723E-05  5120   0.668E-02
   1 F= -.34014400E+03 E0= -.34014400E+03  d E =-.289971E-11  mag=     0.0000
```

This is critic2's table, with the atoms in order of atomic number. Volumes are in bohr³, each of 0.14818 Å³. The last column has the valence electrons in each basin, and the columns cp, ncp and mult, which label the sites, aren't used. Nor are Pop and Lap, the sums of the whole density and its Laplacian, which the cusps spoil.

```
* Integrated atomic properties
# Integrable properties 1 to 4
# Id   cp   ncp   Name  Z   mult     Volume            Pop             Lap          electrons
  1    1    1      O    8   --   1.03279157E+02  7.99568547E+00 -5.66144750E-02  6.00093966E+00
  2    2    2      O    8   --   1.03118385E+02  7.97255566E+00 -3.96418691E-02  6.00092828E+00
  3    3    3      O    8   --   1.03171268E+02  7.98177661E+00  3.99673659E-02  6.00107570E+00
  4    4    4      O    8   --   1.03139228E+02  7.98921721E+00 -1.67105797E-02  6.00115416E+00
  5    5    5      F    9   --   1.21150879E+02  9.71264520E+00 -1.16765387E-01  7.75992280E+00
  6    6    6      F    9   --   1.19466576E+02  9.74547198E+00 -1.51539335E-01  7.75531707E+00
  7    7    7      F    9   --   1.19369820E+02  9.77172464E+00  7.25825384E-02  7.75520851E+00
  8    8    8      F    9   --   1.21161461E+02  9.72475467E+00 -7.90473194E-01  7.76000353E+00
  9    9    9      F    9   --   1.29845219E+02  9.72776373E+00 -6.12889227E-01  7.76218654E+00
  10   10   10     F    9   --   1.29714859E+02  9.72234671E+00  4.53757338E-01  7.76220223E+00
  11   11   11     F    9   --   1.19113369E+02  9.74705799E+00 -1.53031339E-01  7.75333673E+00
  12   12   12     F    9   --   1.21546340E+02  9.79130949E+00 -2.59017716E-01  7.75845330E+00
  13   13   13     F    9   --   9.48132213E+01  9.74112395E+00 -1.44727510E-01  7.74413763E+00
  14   14   14     F    9   --   1.12784725E+02  9.80983913E+00  7.31759308E-01  7.76709600E+00
  15   15   15     F    9   --   1.14689543E+02  9.77021496E+00  8.09525246E-01  7.76758395E+00
  16   16   16     F    9   --   1.21389359E+02  9.73160603E+00 -3.39252135E-02  7.75850522E+00
  17   17   17     F    9   --   9.48837818E+01  9.74950437E+00  5.62912585E-02  7.74405113E+00
  18   18   18     F    9   --   9.49522838E+01  9.74005838E+00 -4.94962972E-01  7.74562841E+00
  19   19   19     F    9   --   1.27077585E+02  9.74388783E+00  2.82477043E-01  7.76471350E+00
  20   20   20     F    9   --   1.28282347E+02  9.75390767E+00  3.57902154E-01  7.76486306E+00
  21   21   21     F    9   --   1.14409984E+02  9.73910772E+00  1.84140444E-01  7.76749505E+00
  22   22   22     F    9   --   1.19230447E+02  9.82631577E+00  2.65746812E-02  7.75341476E+00
  23   23   23     F    9   --   1.12860872E+02  9.88076353E+00  4.64746212E-01  7.76704555E+00
  24   24   24     F    9   --   9.50262242E+01  9.75686889E+00 -4.52164538E-01  7.74561264E+00
  25   25   25     F    9   --   1.27372328E+02  9.72192034E+00  6.49035382E-02  7.75692678E+00
  26   26   26     F    9   --   1.27236788E+02  9.72079900E+00  1.60236379E-02  7.75694090E+00
  27   27   27     F    9   --   1.27962826E+02  9.74510082E+00  9.10804563E-01  7.76480893E+00
  28   28   28     F    9   --   1.26940136E+02  9.73458567E+00  9.79812552E-01  7.76470533E+00
  29   29   29     Mn   25  --   6.61139773E+01  2.32919793E+01 -8.17092962E-01  1.32757216E+01
  30   30   30     Mn   25  --   6.61433577E+01  2.35722628E+01 -1.30016447E+00  1.32757726E+01
  31   31   31     Mn   25  --   6.66965914E+01  2.27782013E+01  5.63745129E-02  1.32963174E+01
  32   32   32     Mn   25  --   6.67117950E+01  2.25066916E+01  1.19087002E-01  1.32965399E+01
  33   33   33     Sn   50  --   6.37736759E+01  4.58722401E+01 -4.57744899E-01  1.11558962E+01
  34   34   34     Sn   50  --   6.37474809E+01  4.59430124E+01  4.69454279E-01  1.11557137E+01
  35   35   35     Sn   50  --   6.35697352E+01  4.61354742E+01 -5.60786989E-01  1.11696567E+01
  36   36   36     Sn   50  --   6.35786153E+01  4.58039185E+01  3.08706025E-01  1.11695999E+01
  37    --   --    ??   --  --   5.09534567E-01  9.83492760E-05  1.69463124E-02  9.86200714E-05
  38    --   --    ??   --  --   4.49518869E-01  8.62401198E-05  7.73354340E-03  8.64873052E-05
  39    --   --    ??   --  --   5.49812046E-01  8.22395892E-05 -2.04750473E-03  8.25477098E-05
  40    --   --    ??   --  --   7.44599099E-02  1.23013343E-05  4.82775054E-03  1.23423761E-05
  41    --   --    ??   --  --   6.71099503E-01  1.02011053E-04 -2.72905919E-03  1.02426423E-04
  42    --   --    ??   --  --   2.59377853E-01  4.28627177E-05  2.73450436E-02  4.29972357E-05
  43    --   --    ??   --  --   4.85258652E-01  7.29480406E-05 -7.45950714E-03  7.32313300E-05
  44    --   --    ??   --  --   1.85941516E-01  2.93353676E-05  8.74639056E-03  2.94534026E-05
------------------------------------------------------------------------------------------------
  Sum                            3.75750924E+03  5.41952220E+02 -2.30856896E-11  3.08000003E+02
```

critic2 took 8.6 s, reading the grids included, with 16 threads (AMD EPYC).

The basins hold 308.000 of the cell's 308 valence electrons, and fill 556.81 of its 556.81 Å³. An atom's charge is the valence count that the calculation gives it, less the electrons N in its basin. Its radius is that of a sphere of the basin's volume.

The moments are sums of VASP's spin density in soft-edged spheres round the atoms, as large as can be without overlapping (radii O 0.55 Å, Mn 0.94 Å). They miss the spin between the spheres, so they can lie below VASP's projected moments.

| Site | Atoms | Fractional position | Valence | N | Charge (e) | Volume (Å³) | Radius (Å) | Moment in a sphere (μB) |
| --- | --- | --- | --- | --- | --- | --- | --- | --- |
| Mn1 | 1 | 0.686 0.980 0.620 | 15 | 13.276 | +1.724 | 9.80 | 1.33 | +4.24 |
| Mn2 | 1 | 0.306 0.480 0.380 | 15 | 13.276 | +1.724 | 9.80 | 1.33 | -4.25 |
| Mn3 | 1 | 0.068 0.480 0.858 | 15 | 13.296 | +1.704 | 9.88 | 1.33 | -4.24 |
| Mn4 | 1 | 0.925 0.980 0.142 | 15 | 13.296 | +1.704 | 9.89 | 1.33 | +4.24 |
| Sn1 | 1 | 0.307 0.980 0.379 | 14 | 11.156 | +2.844 | 9.45 | 1.31 | 0.00 |
| Sn2 | 1 | 0.686 0.480 0.621 | 14 | 11.156 | +2.844 | 9.45 | 1.31 | 0.00 |
| Sn3 | 1 | 0.067 0.980 0.859 | 14 | 11.170 | +2.830 | 9.42 | 1.31 | 0.00 |
| Sn4 | 1 | 0.926 0.480 0.141 | 14 | 11.170 | +2.830 | 9.42 | 1.31 | 0.00 |
| O1 | 1 | 0.521 0.234 0.948 | 6 | 6.001 | -0.001 | 15.30 | 1.54 | +0.58 |
| O2 | 1 | 0.523 0.726 0.948 | 6 | 6.001 | -0.001 | 15.28 | 1.54 | -0.58 |
| O3 | 1 | 0.469 0.225 0.053 | 6 | 6.001 | -0.001 | 15.29 | 1.54 | +0.58 |
| O4 | 1 | 0.470 0.734 0.052 | 6 | 6.001 | -0.001 | 15.28 | 1.54 | -0.58 |
| F1 | 1 | 0.134 0.976 0.258 | 7 | 7.760 | -0.760 | 17.95 | 1.62 | +0.02 |
| F2 | 1 | 0.391 0.481 0.742 | 7 | 7.755 | -0.755 | 17.70 | 1.62 | -0.02 |
| F3 | 1 | 0.601 0.978 0.258 | 7 | 7.755 | -0.755 | 17.69 | 1.62 | +0.02 |
| F4 | 1 | 0.858 0.483 0.743 | 7 | 7.760 | -0.760 | 17.95 | 1.62 | -0.02 |
| F5 | 1 | 0.507 0.476 0.502 | 7 | 7.762 | -0.762 | 19.24 | 1.66 | -0.02 |
| F6 | 1 | 0.486 0.984 0.498 | 7 | 7.762 | -0.762 | 19.22 | 1.66 | +0.02 |
| F7 | 1 | 0.623 0.481 0.256 | 7 | 7.753 | -0.753 | 17.65 | 1.62 | -0.02 |
| F8 | 1 | 0.880 0.977 0.744 | 7 | 7.758 | -0.758 | 18.01 | 1.63 | +0.02 |
| F9 | 1 | 0.790 0.981 0.992 | 7 | 7.744 | -0.744 | 14.05 | 1.50 | +0.02 |
| F10 | 1 | 0.922 0.724 0.145 | 7 | 7.767 | -0.767 | 16.71 | 1.59 | +0.02 |
| F11 | 1 | 0.070 0.223 0.853 | 7 | 7.768 | -0.768 | 17.00 | 1.59 | -0.02 |
| F12 | 1 | 0.113 0.483 0.256 | 7 | 7.758 | -0.758 | 17.99 | 1.63 | -0.02 |
| F13 | 1 | 0.203 0.480 0.008 | 7 | 7.744 | -0.744 | 14.06 | 1.50 | -0.02 |
| F14 | 1 | 0.211 0.981 0.992 | 7 | 7.746 | -0.746 | 14.07 | 1.50 | +0.02 |
| F15 | 1 | 0.687 0.237 0.623 | 7 | 7.765 | -0.765 | 18.83 | 1.65 | +0.01 |
| F16 | 1 | 0.307 0.737 0.384 | 7 | 7.765 | -0.765 | 19.01 | 1.66 | -0.01 |
| F17 | 1 | 0.924 0.237 0.147 | 7 | 7.768 | -0.768 | 16.95 | 1.59 | +0.02 |
| F18 | 1 | 0.369 0.978 0.744 | 7 | 7.753 | -0.753 | 17.67 | 1.62 | +0.02 |
| F19 | 1 | 0.069 0.736 0.856 | 7 | 7.767 | -0.767 | 16.72 | 1.59 | -0.02 |
| F20 | 1 | 0.782 0.479 0.008 | 7 | 7.746 | -0.746 | 14.08 | 1.50 | -0.02 |
| F21 | 1 | 0.985 0.478 0.503 | 7 | 7.757 | -0.757 | 18.87 | 1.65 | -0.02 |
| F22 | 1 | 0.008 0.982 0.498 | 7 | 7.757 | -0.757 | 18.85 | 1.65 | +0.02 |
| F23 | 1 | 0.686 0.723 0.617 | 7 | 7.765 | -0.765 | 18.96 | 1.65 | +0.01 |
| F24 | 1 | 0.305 0.223 0.378 | 7 | 7.765 | -0.765 | 18.81 | 1.65 | -0.01 |

For an error bar the charges were found again in r²SCAN+U with lighter settings: 500 eV, a 2×1×1 mesh, a grid of 90×120×180 points and no rVV10.

```
* Integrated atomic properties
# Integrable properties 1 to 4
# Id   cp   ncp   Name  Z   mult     Volume            Pop             Lap          electrons
  1    1    1      O    8   --   1.03442739E+02  8.03444039E+00  6.70406278E-02  6.00136958E+00
  2    2    2      O    8   --   1.03116240E+02  8.01357962E+00  9.39216585E-02  6.00109119E+00
  3    3    3      O    8   --   1.03338623E+02  7.99613171E+00 -7.92797095E-02  6.00139457E+00
  4    4    4      O    8   --   1.03117429E+02  7.98229810E+00  4.82660979E-02  6.00126735E+00
  5    5    5      F    9   --   1.21693450E+02  9.78868245E+00 -6.26311858E-01  7.76290179E+00
  6    6    6      F    9   --   1.20080866E+02  9.73329566E+00 -6.57566905E-02  7.75787967E+00
  7    7    7      F    9   --   1.20015542E+02  9.70255697E+00 -2.01367731E-01  7.75788436E+00
  8    8    8      F    9   --   1.21581240E+02  9.80822524E+00  1.07307679E-01  7.76267491E+00
  9    9    9      F    9   --   1.30370934E+02  9.75405008E+00 -5.93564344E-02  7.76443780E+00
  10   10   10     F    9   --   1.30396846E+02  9.75486326E+00 -6.27114961E-01  7.76469182E+00
  11   11   11     F    9   --   1.19788321E+02  9.80114524E+00 -8.03918843E-02  7.75593298E+00
  12   12   12     F    9   --   1.21950075E+02  9.82888367E+00 -4.02359555E-01  7.76112354E+00
  13   13   13     F    9   --   9.48153363E+01  9.71688851E+00 -9.15349505E-02  7.74568373E+00
  14   14   14     F    9   --   1.12014701E+02  9.94710889E+00  3.10559522E-01  7.76404594E+00
  15   15   15     F    9   --   1.13722534E+02  9.71877942E+00  1.31357609E-01  7.76443874E+00
  16   16   16     F    9   --   1.22001166E+02  9.92634721E+00 -3.28427981E-02  7.76098166E+00
  17   17   17     F    9   --   9.48849072E+01  9.67674271E+00 -1.01152079E-02  7.74555800E+00
  18   18   18     F    9   --   9.48947677E+01  9.71071883E+00 -5.97295956E-01  7.74722410E+00
  19   19   19     F    9   --   1.26030723E+02  9.75472798E+00 -3.55065030E-01  7.76140425E+00
  20   20   20     F    9   --   1.27241313E+02  9.71613000E+00 -3.30740516E-01  7.76141305E+00
  21   21   21     F    9   --   1.13562563E+02  9.70423959E+00 -5.04412935E-01  7.76444981E+00
  22   22   22     F    9   --   1.19769955E+02  9.75845198E+00 -7.18813118E-02  7.75603899E+00
  23   23   23     F    9   --   1.12033364E+02  9.76271416E+00 -9.83862445E-02  7.76425235E+00
  24   24   24     F    9   --   9.49649642E+01  9.67011506E+00 -4.65446587E-01  7.74714892E+00
  25   25   25     F    9   --   1.27537142E+02  9.69372924E+00 -1.31837041E-02  7.75911824E+00
  26   26   26     F    9   --   1.27487614E+02  9.71743465E+00  1.93379829E-01  7.75931260E+00
  27   27   27     F    9   --   1.27079285E+02  9.79603365E+00  2.71814848E-01  7.76130990E+00
  28   28   28     F    9   --   1.25641362E+02  9.74162411E+00  2.79861501E-01  7.76121251E+00
  29   29   29     Mn   25  --   6.61190098E+01  2.21771468E+01 -1.99842674E-01  1.32698731E+01
  30   30   30     Mn   25  --   6.61485515E+01  2.20604471E+01  4.23899199E-02  1.32700206E+01
  31   31   31     Mn   25  --   6.66961746E+01  2.22590126E+01  3.36131466E-01  1.32902922E+01
  32   32   32     Mn   25  --   6.67010955E+01  2.23020267E+01  2.25670644E-01  1.32900897E+01
  33   33   33     Sn   50  --   6.39808471E+01  4.52136270E+01  1.55658852E+00  1.11586071E+01
  34   34   34     Sn   50  --   6.39611460E+01  4.53442358E+01  3.95710585E-02  1.11585936E+01
  35   35   35     Sn   50  --   6.38153974E+01  4.53765203E+01  8.30339571E-01  1.11725524E+01
  36   36   36     Sn   50  --   6.38382829E+01  4.52188914E+01  3.91841008E-01  1.11729884E+01
  37    --   --    ??   --  --   1.05569372E-01  1.22787065E-04 -2.90483852E-03  1.22480524E-04
  38    --   --    ??   --  --   6.81173099E-01  1.26914606E-04  5.73546881E-02  1.27284928E-04
  39    --   --    ??   --  --   4.82545278E-01  9.45877965E-05  1.37298367E-02  9.49941504E-05
  40    --   --    ??   --  --   4.59468503E-01  8.18639884E-05 -3.36909598E-02  8.24330172E-05
  41    --   --    ??   --  --   5.70980395E-01  1.00414819E-04 -1.15120734E-03  1.01244693E-04
  42    --   --    ??   --  --   3.41034145E-01  5.31901485E-05 -1.18492535E-02  5.36401369E-05
  43    --   --    ??   --  --   3.75007009E-01  5.69724908E-05  2.56196722E-02  5.74347624E-05
  44    --   --    ??   --  --   3.70121487E-01  5.48266087E-05 -2.27924874E-02  5.54135948E-05
  45    --   --    ??   --  --   2.88836902E-01  4.26963420E-05 -3.76702671E-02  4.31627715E-05
------------------------------------------------------------------------------------------------
  Sum                            3.75750924E+03  5.36162580E+02 -1.08160633E-11  3.07999998E+02
```

critic2 took 5.1 s, reading the grids included, with 16 threads (AMD EPYC).

Then they were found with those settings in the hybrid HSE06, with no U.

```
       N       E                     dE             d eps       ncg     rms          rms(c)
DAV:   1    -0.268071224483E+03   -0.26807E+03   -0.32299E+00  2288   0.155E+01    0.825E-01
DAV:   2    -0.268125524544E+03   -0.54300E-01   -0.38468E-01  2688   0.558E+00    0.728E-01
DAV:   3    -0.268131410420E+03   -0.58859E-02   -0.50167E-02  2672   0.276E+00    0.514E-01
DAV:   4    -0.268132672194E+03   -0.12618E-02   -0.12612E-02  2096   0.127E+00    0.384E-01
DAV:   5    -0.268132898234E+03   -0.22604E-03   -0.30055E-03  1400   0.768E-01    0.288E-01
DAV:   6    -0.268132900574E+03   -0.23398E-05   -0.70675E-04   888   0.461E-01    0.218E-01
DAV:   7    -0.268132909026E+03   -0.84524E-05   -0.48695E-04   864   0.385E-01    0.165E-01
DAV:   8    -0.268132924819E+03   -0.15793E-04   -0.37783E-04   864   0.343E-01    0.124E-01
DAV:   9    -0.268132949947E+03   -0.25128E-04   -0.35047E-04   864   0.316E-01    0.934E-02
DAV:  10    -0.268132977676E+03   -0.27730E-04   -0.31526E-04   864   0.302E-01    0.707E-02
DAV:  11    -0.268133005589E+03   -0.27912E-04   -0.27894E-04   864   0.288E-01    0.531E-02
DAV:  12    -0.268133031543E+03   -0.25954E-04   -0.24833E-04   784   0.263E-01    0.404E-02
DAV:  13    -0.268133055102E+03   -0.23559E-04   -0.21588E-04   768   0.255E-01    0.305E-02
DAV:  14    -0.268133076317E+03   -0.21215E-04   -0.19528E-04   768   0.226E-01
   1 F= -.26813308E+03 E0= -.26813308E+03  d E =-.246055E-13  mag=     0.0000
```

```
* Integrated atomic properties
# Integrable properties 1 to 4
# Id   cp   ncp   Name  Z   mult     Volume            Pop             Lap          electrons
  1    1    1      O    8   --   1.03832733E+02  8.03411571E+00  9.25958050E-02  6.00126118E+00
  2    2    2      O    8   --   1.03492325E+02  8.01302024E+00  1.17113289E-01  6.00084130E+00
  3    3    3      O    8   --   1.03717186E+02  7.99554698E+00 -7.89743756E-02  6.00109605E+00
  4    4    4      O    8   --   1.03500495E+02  7.98196163E+00  7.27565132E-02  6.00119221E+00
  5    5    5      F    9   --   1.21685804E+02  9.79289179E+00 -6.64895017E-01  7.76702128E+00
  6    6    6      F    9   --   1.20137637E+02  9.73785574E+00 -5.75349474E-02  7.76241559E+00
  7    7    7      F    9   --   1.20097728E+02  9.70711409E+00 -1.85654687E-01  7.76232052E+00
  8    8    8      F    9   --   1.21571541E+02  9.81242355E+00  1.05240766E-01  7.76687227E+00
  9    9    9      F    9   --   1.30525971E+02  9.75829932E+00 -7.55139784E-02  7.76890271E+00
  10   10   10     F    9   --   1.30536609E+02  9.75908876E+00 -6.00026525E-01  7.76899361E+00
  11   11   11     F    9   --   1.19870335E+02  9.80571639E+00 -7.32892346E-02  7.76043195E+00
  12   12   12     F    9   --   1.21806953E+02  9.83315282E+00 -4.32148657E-01  7.76523941E+00
  13   13   13     F    9   --   9.47982457E+01  9.72237253E+00 -8.91489625E-02  7.75086113E+00
  14   14   14     F    9   --   1.12079988E+02  9.95165024E+00  3.67343143E-01  7.76850671E+00
  15   15   15     F    9   --   1.13787881E+02  9.72339112E+00  1.39128294E-01  7.76880474E+00
  16   16   16     F    9   --   1.22052308E+02  9.93057383E+00 -6.07566162E-02  7.76518581E+00
  17   17   17     F    9   --   9.48695161E+01  9.68226196E+00 -7.14517012E-03  7.75082265E+00
  18   18   18     F    9   --   9.48717874E+01  9.71611158E+00 -5.64007953E-01  7.75232258E+00
  19   19   19     F    9   --   1.25936061E+02  9.75897734E+00 -3.26367031E-01  7.76574305E+00
  20   20   20     F    9   --   1.27353995E+02  9.72046775E+00 -3.61691586E-01  7.76582551E+00
  21   21   21     F    9   --   1.13663582E+02  9.70886791E+00 -5.09304183E-01  7.76883457E+00
  22   22   22     F    9   --   1.19871291E+02  9.76307256E+00 -7.97442315E-02  7.76048335E+00
  23   23   23     F    9   --   1.12116802E+02  9.76729514E+00 -1.06505679E-01  7.76863936E+00
  24   24   24     F    9   --   9.49431437E+01  9.67554692E+00 -4.56779924E-01  7.75229653E+00
  25   25   25     F    9   --   1.27760460E+02  9.69830668E+00 -1.70963170E-02  7.76387239E+00
  26   26   26     F    9   --   1.27732839E+02  9.72201481E+00  1.92998044E-01  7.76391310E+00
  27   27   27     F    9   --   1.27039868E+02  9.80034895E+00  2.57988665E-01  7.76575859E+00
  28   28   28     F    9   --   1.25612627E+02  9.74600848E+00  3.02450721E-01  7.76563036E+00
  29   29   29     Mn   25  --   6.59202994E+01  2.21743377E+01 -1.89233105E-01  1.32668622E+01
  30   30   30     Mn   25  --   6.59473921E+01  2.20575853E+01  3.00543448E-02  1.32669852E+01
  31   31   31     Mn   25  --   6.64958747E+01  2.22544720E+01  3.42852089E-01  1.32854821E+01
  32   32   32     Mn   25  --   6.65039613E+01  2.22975665E+01  2.18456770E-01  1.32853896E+01
  33   33   33     Sn   50  --   6.32628720E+01  4.51896606E+01  1.53270602E+00  1.11350899E+01
  34   34   34     Sn   50  --   6.32465039E+01  4.53203013E+01  4.72745773E-02  1.11351619E+01
  35   35   35     Sn   50  --   6.31661400E+01  4.53534577E+01  8.34636371E-01  1.11498625E+01
  36   36   36     Sn   50  --   6.31875524E+01  4.51957961E+01  3.53505302E-01  1.11502793E+01
  37    --   --    ??   --  --   1.03373873E-01  1.11160903E-04 -3.71939133E-03  1.11652586E-04
  38    --   --    ??   --  --   7.55980355E-01  1.20699468E-04  6.02318123E-02  1.24363934E-04
  39    --   --    ??   --  --   5.49317253E-01  9.22637308E-05  1.01049694E-02  9.49243873E-05
  40    --   --    ??   --  --   4.24826551E-01  6.13283839E-05 -1.58192998E-02  6.33957233E-05
  41    --   --    ??   --  --   6.41167332E-01  9.80332905E-05 -2.96985373E-03  1.01141508E-04
  42    --   --    ??   --  --   5.17814813E-01  8.03888914E-05 -4.56238101E-02  8.28974758E-05
  43    --   --    ??   --  --   5.07440347E-01  7.59833230E-05 -6.53976808E-02  7.84348158E-05
  44    --   --    ??   --  --   6.15971127E-01  8.34300737E-05 -3.05458913E-02  8.64072122E-05
  45    --   --    ??   --  --   3.97042973E-01  5.10506215E-05  2.24566142E-02  5.29842523E-05
------------------------------------------------------------------------------------------------
  Sum                            3.75750924E+03  5.36162407E+02 -1.18911929E-11  3.07999998E+02
```

The error bar is the root of the sum of the squares of the two changes in each element's mean. It covers the settings and the choice between these two functionals, and not the choice of how to divide space.

| Element | First run (e) | Lighter settings (e) | HSE06 (e) | ± |
| --- | --- | --- | --- | --- |
| Mn | +1.714 | +1.720 | +1.724 | 0.007 |
| Sn | +2.837 | +2.834 | +2.857 | 0.023 |
| O | -0.001 | -0.001 | -0.001 | 0.000 |
| F | -0.758 | -0.759 | -0.763 | 0.005 |

Hirshfeld's rule divides space otherwise. It shares the density at each point among the atoms in proportion to their free, neutral densities, and usually gives smaller charges. Here it was applied to the smooth valence density of the first run.

```
* Integrated atomic properties
# Integrable properties 1 to 4
# Id   cp   ncp   Name  Z   mult     Volume            Pop             Lap          electrons
  1    1    1      O    8   --   9.48616117E+01  7.96570282E+00 -1.30535497E-01  5.97101406E+00
  2    2    2      O    8   --   9.48071274E+01  7.94231641E+00 -1.30109675E-01  5.97074644E+00
  3    3    3      O    8   --   9.47681129E+01  7.95169345E+00 -1.29102367E-01  5.97105092E+00
  4    4    4      O    8   --   9.48205110E+01  7.95899272E+00 -1.32118005E-01  5.97098757E+00
  5    5    5      F    9   --   7.22179551E+01  9.15355751E+00 -2.21803903E+00  7.19876780E+00
  6    6    6      F    9   --   7.22614696E+01  9.19089936E+00 -2.22266424E+00  7.19868216E+00
  7    7    7      F    9   --   7.22269922E+01  9.21721563E+00 -2.22396390E+00  7.19863397E+00
  8    8    8      F    9   --   7.21986321E+01  9.16547838E+00 -2.21959552E+00  7.19865777E+00
  9    9    9      F    9   --   7.41883361E+01  9.17133908E+00 -2.20673597E+00  7.20366230E+00
  10   10   10     F    9   --   7.42056000E+01  9.16600388E+00 -2.20619513E+00  7.20376776E+00
  11   11   11     F    9   --   7.24909824E+01  9.19472178E+00 -2.21345349E+00  7.19884111E+00
  12   12   12     F    9   --   7.25236640E+01  9.23384509E+00 -2.21627007E+00  7.19883409E+00
  13   13   13     F    9   --   6.64036865E+01  9.20986894E+00 -2.07616073E+00  7.21081156E+00
  14   14   14     F    9   --   6.91712363E+01  9.24825778E+00 -2.22055680E+00  7.20342080E+00
  15   15   15     F    9   --   6.97546446E+01  9.20827529E+00 -2.21799982E+00  7.20355301E+00
  16   16   16     F    9   --   7.25434317E+01  9.17412917E+00 -2.21233363E+00  7.19887011E+00
  17   17   17     F    9   --   6.64454356E+01  9.21833402E+00 -2.07631221E+00  7.21080776E+00
  18   18   18     F    9   --   6.63959976E+01  9.20739585E+00 -2.07539588E+00  7.21089062E+00
  19   19   19     F    9   --   7.34722521E+01  9.18330539E+00 -2.21093456E+00  7.20201503E+00
  20   20   20     F    9   --   7.37545946E+01  9.19332465E+00 -2.21100337E+00  7.20216132E+00
  21   21   21     F    9   --   6.96818702E+01  9.17730123E+00 -2.21604190E+00  7.20361158E+00
  22   22   22     F    9   --   7.24989274E+01  9.27387660E+00 -2.21852801E+00  7.19881518E+00
  23   23   23     F    9   --   6.91244260E+01  9.31922451E+00 -2.22465341E+00  7.20342620E+00
  24   24   24     F    9   --   6.64465589E+01  9.22421718E+00 -2.07597189E+00  7.21088641E+00
  25   25   25     F    9   --   7.42280081E+01  9.17093837E+00 -2.20674088E+00  7.20385143E+00
  26   26   26     F    9   --   7.42093332E+01  9.16969833E+00 -2.20710560E+00  7.20374722E+00
  27   27   27     F    9   --   7.37443949E+01  9.18455703E+00 -2.21006822E+00  7.20213610E+00
  28   28   28     F    9   --   7.34772286E+01  9.17404112E+00 -2.20955143E+00  7.20204201E+00
  29   29   29     Mn   25  --   2.07082115E+02  2.45850340E+01  5.43462586E+00  1.45637118E+01
  30   30   30     Mn   25  --   2.07080345E+02  2.48651506E+01  5.43040540E+00  1.45635976E+01
  31   31   31     Mn   25  --   1.82575453E+02  2.40759914E+01  5.38914208E+00  1.45881468E+01
  32   32   32     Mn   25  --   1.82472664E+02  2.38043256E+01  5.38780333E+00  1.45882131E+01
  33   33   33     Sn   50  --   2.37846648E+02  4.79198144E+01  7.85660520E+00  1.32211778E+01
  34   34   34     Sn   50  --   2.37877432E+02  4.79908727E+01  7.85778533E+00  1.32212989E+01
  35   35   35     Sn   50  --   2.04837950E+02  4.81970236E+01  7.88493752E+00  1.32495959E+01
  36   36   36     Sn   50  --   2.04813613E+02  4.78654961E+01  7.87683654E+00  1.32495694E+01
------------------------------------------------------------------------------------------------
  Sum                            3.75750924E+03  5.41952220E+02  1.89001703E-10  3.08000003E+02
```

critic2 took 16.3 s, reading the grids included, with 16 threads (AMD EPYC).

| Element | Valence | Mean N | Hirshfeld charge (e) | Bader charge (e) |
| --- | --- | --- | --- | --- |
| Mn | 15 | 14.576 | +0.424 | +1.714 |
| Sn | 14 | 13.235 | +0.765 | +2.837 |
| O | 6 | 5.971 | +0.029 | -0.001 |
| F | 7 | 7.203 | -0.203 | -0.758 |

The nominal charges are oxidation states that were assumed with the composition, and not calculated, so they need not be this structure's. Against them the mean Bader charges are Mn +1.71 for +4 (43%), Sn +2.84 for +4 (71%), O 0.00 for -2 (0%) and F -0.76 for -1 (76%).

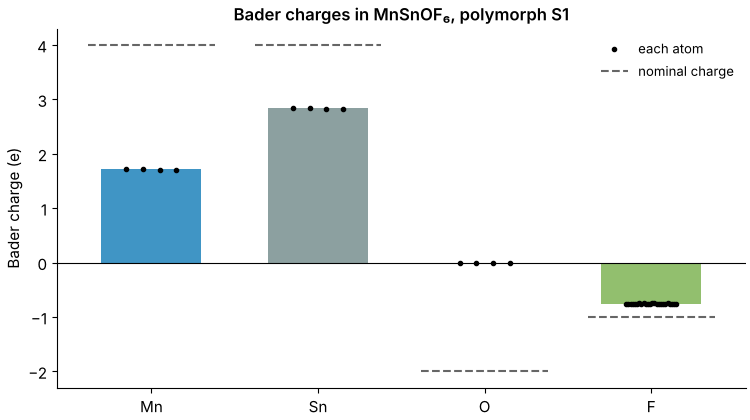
The Bader charge of each atom (dots) and each element's mean (bars), with the assumed nominal charges (dashed).

Neighbours are pairs with no third atom in the sphere that they span, and within 1.2 times either atom's nearest distance, with each distance scaled by the two covalent radii. A contact with under a fifth of the density of the densest one between the same elements is left out, as is one whose line dips twice. Along each pair's straight line the density of all electrons was interpolated, and its least value found. That lies close to the bond critical point of an unbent bond. It is low where closed shells touch, and higher where electrons are shared. Its place divides the distance into two radii.

| Pair | Distance (Å) | In the cell | Least density (e/Å³) | First radius (Å) | Second radius (Å) |
| --- | --- | --- | --- | --- | --- |
| O1–O3 | 1.206 | 1 | 3.758 | 0.60 | 0.60 |
| O2–O4 | 1.206 | 1 | 3.757 | 0.60 | 0.60 |
| Sn3–F18 | 1.968 | 1 | 0.736 | 1.02 | 0.94 |
| Sn3–F8 | 1.968 | 1 | 0.736 | 1.02 | 0.94 |
| Sn4–F12 | 1.968 | 1 | 0.736 | 1.02 | 0.94 |
| Sn4–F7 | 1.968 | 1 | 0.736 | 1.02 | 0.94 |
| Sn2–F4 | 1.971 | 1 | 0.730 | 1.02 | 0.95 |
| Sn1–F1 | 1.972 | 1 | 0.729 | 1.03 | 0.95 |
| Sn1–F3 | 1.972 | 1 | 0.729 | 1.03 | 0.95 |
| Sn2–F2 | 1.972 | 1 | 0.729 | 1.03 | 0.95 |
| Sn1–F6 | 1.974 | 1 | 0.725 | 1.03 | 0.95 |
| Sn1–F24 | 1.974 | 1 | 0.726 | 1.03 | 0.95 |
| Sn1–F22 | 1.974 | 1 | 0.725 | 1.03 | 0.95 |
| Sn2–F5 | 1.974 | 1 | 0.726 | 1.03 | 0.95 |
| Sn2–F15 | 1.974 | 1 | 0.726 | 1.03 | 0.95 |
| Sn2–F23 | 1.974 | 1 | 0.726 | 1.03 | 0.95 |
| Sn1–F16 | 1.975 | 1 | 0.725 | 1.03 | 0.95 |
| Sn2–F21 | 1.975 | 1 | 0.725 | 1.03 | 0.95 |
| Sn3–F14 | 1.976 | 1 | 0.738 | 1.03 | 0.95 |
| Sn3–F19 | 1.977 | 1 | 0.720 | 1.03 | 0.95 |
| Sn3–F9 | 1.977 | 1 | 0.738 | 1.03 | 0.95 |
| Sn4–F13 | 1.977 | 1 | 0.738 | 1.03 | 0.95 |
| Sn4–F10 | 1.977 | 1 | 0.720 | 1.03 | 0.95 |
| Sn4–F20 | 1.977 | 1 | 0.738 | 1.03 | 0.95 |
| Sn3–F11 | 1.978 | 1 | 0.718 | 1.03 | 0.95 |
| Sn4–F17 | 1.978 | 1 | 0.717 | 1.03 | 0.95 |
| Mn3–F2 | 2.070 | 1 | 0.403 | 1.03 | 1.03 |
| Mn4–F3 | 2.070 | 1 | 0.403 | 1.03 | 1.03 |
| Mn3–F4 | 2.071 | 1 | 0.402 | 1.04 | 1.04 |
| Mn4–F1 | 2.072 | 1 | 0.402 | 1.04 | 1.04 |
| Mn3–F19 | 2.084 | 1 | 0.390 | 1.04 | 1.04 |
| Mn4–F10 | 2.085 | 1 | 0.389 | 1.04 | 1.04 |
| Mn4–F17 | 2.086 | 1 | 0.388 | 1.04 | 1.04 |
| Mn1–F15 | 2.087 | 1 | 0.386 | 1.04 | 1.04 |
| Mn1–F18 | 2.087 | 1 | 0.386 | 1.04 | 1.04 |
| Mn1–F8 | 2.087 | 1 | 0.385 | 1.04 | 1.04 |
| Mn2–F24 | 2.087 | 1 | 0.386 | 1.04 | 1.04 |
| Mn2–F7 | 2.087 | 1 | 0.385 | 1.04 | 1.04 |
| Mn3–F11 | 2.087 | 1 | 0.387 | 1.04 | 1.04 |
| Mn2–F12 | 2.088 | 1 | 0.385 | 1.04 | 1.04 |
| Mn2–F16 | 2.089 | 1 | 0.384 | 1.04 | 1.04 |
| Mn1–F23 | 2.090 | 1 | 0.383 | 1.04 | 1.04 |
| Mn1–F22 | 2.095 | 1 | 0.378 | 1.05 | 1.05 |
| Mn1–F6 | 2.096 | 1 | 0.377 | 1.05 | 1.05 |
| Mn2–F5 | 2.096 | 1 | 0.377 | 1.05 | 1.05 |
| Mn2–F21 | 2.096 | 1 | 0.377 | 1.05 | 1.05 |
| Mn3–F13 | 2.135 | 1 | 0.363 | 1.07 | 1.07 |
| Mn3–F20 | 2.135 | 1 | 0.363 | 1.07 | 1.07 |
| Mn4–F9 | 2.135 | 1 | 0.364 | 1.07 | 1.07 |
| Mn4–F14 | 2.136 | 1 | 0.363 | 1.07 | 1.07 |

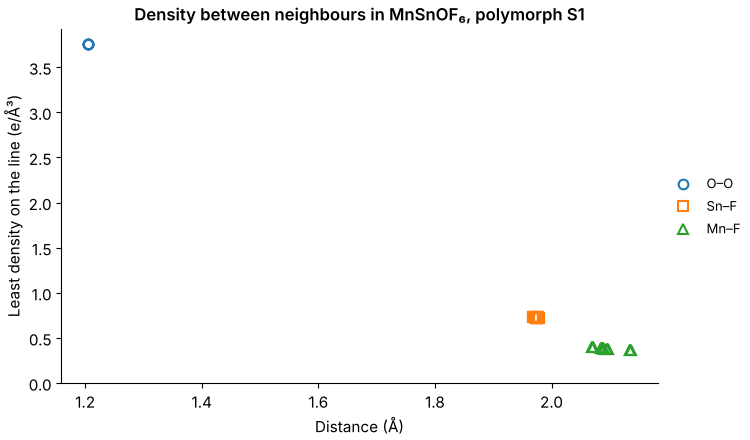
The least electron density on the straight line between each pair of neighbours, against their distance.

This is the density in e/Å³ along the densest contact of each pair of elements, against the share of the way from the first atom to the second.

| Share | O–O, 1.21 Å | Sn–F, 1.98 Å | Mn–F, 2.07 Å |
| --- | --- | --- | --- |
| 0.15 | 15.3 | 35.2 | 21.2 |
| 0.20 | 7.24 | 22.8 | 13.2 |
| 0.25 | 5.61 | 13.2 | 6.79 |
| 0.30 | 4.93 | 6.47 | 3.23 |
| 0.35 | 4.43 | 3.09 | 1.55 |
| 0.40 | 4.06 | 1.57 | 0.799 |
| 0.45 | 3.83 | 0.95 | 0.488 |
| 0.50 | 3.76 | 0.748 | 0.403 |
| 0.55 | 3.83 | 0.78 | 0.46 |
| 0.60 | 4.06 | 1 | 0.658 |
| 0.65 | 4.43 | 1.47 | 1.06 |
| 0.70 | 4.94 | 2.29 | 1.81 |
| 0.75 | 5.6 | 3.69 | 3.14 |
| 0.80 | 7.23 | 5.96 | 5.42 |
| 0.85 | 15.4 | 9.17 | 8.81 |

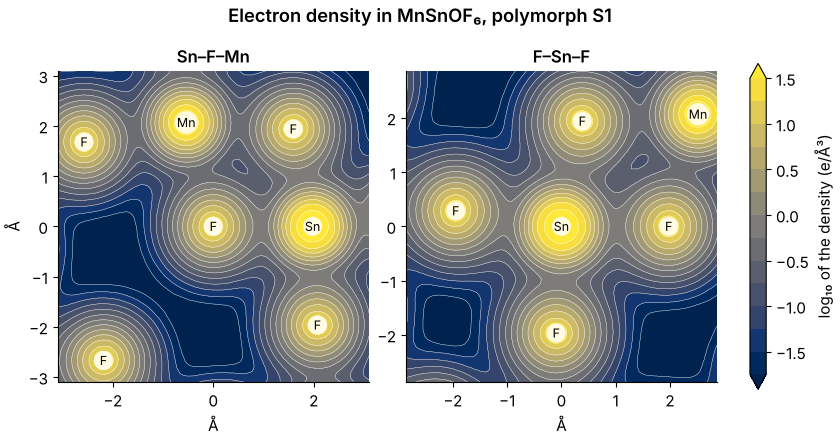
The density of all electrons in planes through Sn–F–Mn and F–Sn–F, with contours a quarter of a decade apart. Atoms within 0.35 Å of a plane are labelled.

The electron localisation function, ELF, is near 1 where electrons pair, 0.5 in a uniform gas, and near 0 between closed shells. It was found from the smooth valence orbitals, as the mean of the two spins', on a grid of 36×50×72 points, so it is only qualitative near a nucleus, and means nothing inside the cores. These are its values along the same lines.

| Share | O–O | Sn–F | Mn–F |
| --- | --- | --- | --- |
| 0.25 | 0.47 | 0.03 | 0.71 |
| 0.30 | 0.58 | 0.09 | 0.64 |
| 0.35 | 0.69 | 0.16 | 0.41 |
| 0.40 | 0.76 | 0.21 | 0.18 |
| 0.45 | 0.80 | 0.21 | 0.08 |
| 0.50 | 0.82 | 0.23 | 0.10 |
| 0.55 | 0.80 | 0.34 | 0.25 |
| 0.60 | 0.76 | 0.55 | 0.49 |
| 0.65 | 0.69 | 0.73 | 0.70 |
| 0.70 | 0.58 | 0.81 | 0.80 |
| 0.75 | 0.47 | 0.80 | 0.82 |

| Pair | Mean ELF where the density is least |
| --- | --- |
| O–O | 0.82 |
| Sn–F | 0.25 |
| Mn–F | 0.10 |

Its maxima above 0.6 that lie over 0.45 Å from every nucleus mark bonding pairs, lone pairs, or the closed outer shell of an anion or a cation. One this close to a heavy atom can lie inside its core. In a void with almost no density the function is unreliable. Those over 0.5 Å beyond the nearest atom's covalent radius aren't listed. This is the highest beside each site.

| Nearest site | ELF | Fractional position | Distance (Å) | Next nearest | Its distance (Å) |
| --- | --- | --- | --- | --- | --- |
| O1 | 0.90 | 0.556 0.180 0.917 | 0.58 | O3 | 1.61 |
| O3 | 0.90 | 0.472 0.280 0.083 | 0.58 | O1 | 1.60 |
| O4 | 0.90 | 0.472 0.680 0.083 | 0.58 | O2 | 1.61 |
| O2 | 0.90 | 0.556 0.780 0.917 | 0.58 | O4 | 1.61 |
| F14 | 0.86 | 0.306 0.980 0.986 | 0.55 | Sn3 | 2.32 |
| F20 | 0.86 | 0.694 0.500 0.014 | 0.54 | Sn4 | 2.29 |
| F9 | 0.86 | 0.722 0.940 0.986 | 0.54 | O2 | 2.22 |
| F13 | 0.86 | 0.278 0.440 0.014 | 0.57 | O3 | 2.20 |
| F1 | 0.85 | 0.194 0.940 0.222 | 0.56 | Mn4 | 2.09 |
| F4 | 0.85 | 0.806 0.520 0.778 | 0.54 | Mn3 | 2.05 |
| F3 | 0.85 | 0.583 0.940 0.222 | 0.56 | Mn4 | 2.05 |
| F12 | 0.85 | 0.083 0.540 0.278 | 0.54 | Mn2 | 2.07 |
| F18 | 0.85 | 0.361 0.920 0.722 | 0.55 | Mn1 | 2.07 |
| F8 | 0.85 | 0.917 0.920 0.722 | 0.55 | Sn3 | 2.10 |
| F2 | 0.85 | 0.389 0.540 0.764 | 0.54 | Mn3 | 2.02 |
| F24 | 0.85 | 0.250 0.240 0.347 | 0.56 | Mn2 | 2.03 |
| F23 | 0.85 | 0.639 0.740 0.583 | 0.56 | Mn1 | 2.03 |
| F17 | 0.85 | 0.972 0.220 0.181 | 0.56 | Mn4 | 2.04 |
| F5 | 0.85 | 0.556 0.520 0.472 | 0.53 | Mn2 | 2.08 |
| F15 | 0.85 | 0.639 0.220 0.667 | 0.55 | Mn1 | 2.03 |
| F7 | 0.85 | 0.583 0.540 0.250 | 0.55 | Mn2 | 2.02 |
| F22 | 0.85 | 0.028 0.940 0.528 | 0.53 | Mn1 | 2.08 |
| F11 | 0.85 | 0.028 0.240 0.819 | 0.54 | Mn3 | 2.03 |
| F16 | 0.85 | 0.278 0.720 0.431 | 0.56 | Mn2 | 2.04 |
| F19 | 0.85 | 0.000 0.720 0.833 | 0.56 | Mn3 | 2.03 |
| F10 | 0.85 | 0.833 0.740 0.167 | 0.55 | Mn4 | 2.03 |
| F6 | 0.85 | 0.417 0.020 0.528 | 0.55 | Sn1 | 2.06 |
| F21 | 0.85 | 0.028 0.420 0.514 | 0.57 | Mn2 | 2.05 |
| Mn3 | 0.72 | 0.139 0.480 0.833 | 0.45 | F2 | 1.62 |
| Mn4 | 0.72 | 0.972 0.980 0.167 | 0.45 | F1 | 1.62 |
| Mn2 | 0.72 | 0.278 0.480 0.347 | 0.46 | F12 | 1.64 |
| Mn1 | 0.72 | 0.639 0.000 0.597 | 0.47 | F6 | 1.67 |

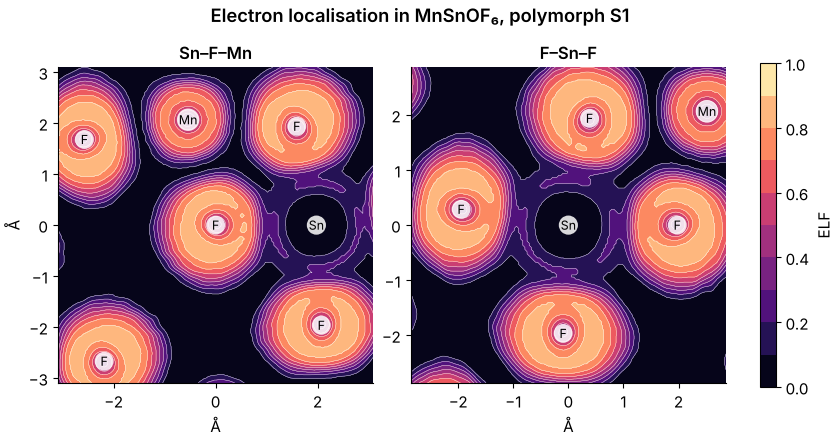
The electron localisation function of the valence electrons in planes through Sn–F–Mn and F–Sn–F. Atoms within 0.35 Å of a plane are labelled, and values inside their cores mean nothing. Any specks or ragged edges where the density is low are numerical noise.

VASP averages an electron's electrostatic energy in the smooth density over a small sphere round each nucleus. Between atoms of one element, a lower energy tends to bind the core electrons more tightly. It isn't a core level, which also feels exchange and correlation, and the true shape of the atom's own shells inside its sphere. So calculated core levels can split by more or less. These are VASP's values in eV, with the atoms in order of atomic number.

```
 average (electrostatic) potential at core
       1-125.4328       2-125.4309       3-125.4360       4-125.4273       5-121.7606
       6-121.7630       7-121.7652       8-121.7605       9-121.7501      10-121.7487
      11-121.7449      12-121.7442      13-121.3682      14-121.6070      15-121.6255
      16-121.7456      17-121.3687      18-121.3649      19-121.7351      20-121.7404
      21-121.6248      22-121.7442      23-121.6048      24-121.3651      25-121.7479
      26-121.7495      27-121.7392      28-121.7359      29 -96.9325      30 -96.9345
      31 -96.7796      32 -96.7807      33 -85.7446      34 -85.7419      35 -85.5830
      36 -85.5848
```

| Site | Energy at the core (eV) | Below the element's mean (eV) | Madelung potential of the Bader charges (V) | Of the nominal charges (V) |
| --- | --- | --- | --- | --- |
| Mn1 | -96.933 | +0.08 | -17.81 | -26.41 |
| Mn2 | -96.934 | +0.08 | -17.80 | -26.42 |
| Mn3 | -96.780 | -0.08 | -17.20 | -39.72 |
| Mn4 | -96.781 | -0.08 | -17.19 | -39.76 |
| Sn1 | -85.745 | +0.08 | -26.18 | -28.30 |
| Sn2 | -85.742 | +0.08 | -26.19 | -28.29 |
| Sn3 | -85.583 | -0.08 | -25.91 | -41.82 |
| Sn4 | -85.585 | -0.08 | -25.90 | -41.84 |
| O1 | -125.433 | 0.00 | – | -15.34 |
| O2 | -125.431 | 0.00 | – | -15.35 |
| O3 | -125.436 | 0.00 | -2.77 | -15.32 |
| O4 | -125.427 | 0.00 | -2.78 | -15.36 |
| F1 | -121.761 | +0.10 | +10.40 | +17.40 |
| F2 | -121.763 | +0.10 | +10.38 | +17.53 |
| F3 | -121.765 | +0.10 | +10.38 | +17.46 |
| F4 | -121.760 | +0.10 | +10.40 | +17.42 |
| F5 | -121.750 | +0.09 | +10.48 | +27.69 |
| F6 | -121.749 | +0.09 | +10.48 | +27.69 |
| F7 | -121.745 | +0.08 | +10.31 | +17.20 |
| F8 | -121.744 | +0.08 | +10.35 | +17.26 |
| F9 | -121.368 | -0.29 | +9.73 | +0.23 |
| F10 | -121.607 | -0.06 | +10.50 | +10.50 |
| F11 | -121.626 | -0.04 | +10.54 | +10.77 |
| F12 | -121.746 | +0.08 | +10.35 | +17.23 |
| F13 | -121.369 | -0.29 | +9.73 | +0.25 |
| F14 | -121.365 | -0.30 | +9.74 | +0.22 |
| F15 | -121.735 | +0.07 | +10.43 | +24.54 |
| F16 | -121.740 | +0.08 | +10.44 | +24.80 |
| F17 | -121.625 | -0.04 | +10.54 | +10.70 |
| F18 | -121.744 | +0.08 | +10.31 | +17.24 |
| F19 | -121.605 | -0.06 | +10.50 | +10.50 |
| F20 | -121.365 | -0.30 | +9.74 | +0.25 |
| F21 | -121.748 | +0.09 | +10.43 | +27.69 |
| F22 | -121.749 | +0.09 | +10.43 | +27.69 |
| F23 | -121.739 | +0.08 | +10.43 | +24.78 |
| F24 | -121.736 | +0.07 | +10.43 | +24.51 |

The Madelung potentials are Ewald sums over point charges at the other nuclei. A higher one binds electrons more tightly, but it leaves out the atom's own charge and the shapes of its neighbours, so it need not follow small shifts. Their energy, E = ½ Σ qV, is -8.38 eV per atom with the Bader charges and -18.88 with the nominal ones.

## Powder patterns and thermal motion of polymorph S1

DFT here is VASP in r²SCAN+rVV10.

The phonons here are calculated in the learned interatomic potential that was used for the structure search.

A powder pattern is how a laboratory would recognise the phase. The lines' places follow from the cell by Bragg's law, λ = 2d sin θ, and their strengths from the structure factor F = Σ f·exp(−2π² g·U·g)·exp(2πi g·r), summed over the atoms. Here g is the reciprocal vector of length 1/d, r an atom's place, U its tensor of mean square displacements, and f its scattering strength. For X-rays f starts at the atomic number and falls with sin θ/λ, and for neutrons it's a fixed length, which doesn't grow with the atomic number. Both come from standard tables for neutral, natural atoms. The wavelength is set to λ = 1.5406 Å (copper Kα₁) throughout.

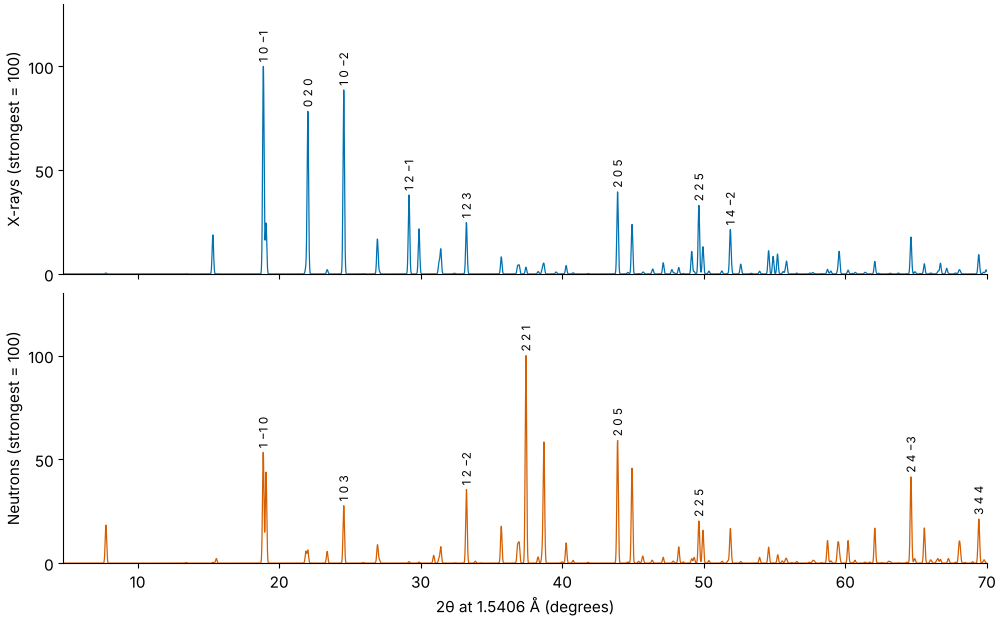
The calculated powder pattern of S1, for X-rays (top) and neutrons (bottom). Lines are given a full width of 0.12°, and some strong peaks are labelled, in the conventional cell of S1, by the reflection that adds the most at their top.

### Polymorph S1

DFT's static cell, in P1, has a = 5.960, b = 8.123 and c = 11.880 Å, with α = 90.0°, β = 75.5° and γ = 90.0°. The thermal strain comes from the learned potential's phonons in twelve strained cells. To first order it is the elastic compliance times Σ E·γ/V, where E is a mode's energy with its zero-point part, γ its Grüneisen tensor and V the volume. At 300 K that gives 0.26%, −0.74% and −0.98% along a, b and c. The cell then has a = 5.975, b = 8.063 and c = 11.764 Å, with α = 90.0°, β = 75.3° and γ = 90.0°, which is −1.5% larger in volume. The fractional coordinates are left as DFT's.

#### Thermal motion

An atom of mass m has U = Σ E·e·e*/(m·ω²), averaged over the mesh's wave vectors and summed over the branches, where E is a mode's energy with its zero-point part and e the atom's part of its eigenvector. These come from the learned potential's harmonic phonons, on a mesh of 10×8×6. A finite mesh misses a little of the longest waves' motion. At 300 K the distinct sites have the following, in Å², with B = 8π²U for the mean.

| Element and Wyckoff letter | x | y | z | Least U | Middle | Greatest | Mean U | B |
| --- | --- | --- | --- | --- | --- | --- | --- | --- |
| O a | 0.5215 | 0.2341 | 0.9483 | 0.0297 | 0.0366 | 0.2114 | 0.0925 | 7.31 |
| O a | 0.5229 | 0.7259 | 0.9477 | 0.0297 | 0.0365 | 0.2114 | 0.0925 | 7.31 |
| O a | 0.4695 | 0.2253 | 0.0529 | 0.0297 | 0.0366 | 0.2114 | 0.0925 | 7.31 |
| O a | 0.4703 | 0.7341 | 0.0524 | 0.0297 | 0.0365 | 0.2114 | 0.0925 | 7.31 |
| F a | 0.1338 | 0.9758 | 0.2577 | 0.0095 | 0.0707 | 0.0750 | 0.0517 | 4.08 |
| F a | 0.3906 | 0.4815 | 0.7416 | 0.0098 | 0.0709 | 0.0755 | 0.0520 | 4.11 |
| F a | 0.6014 | 0.9784 | 0.2582 | 0.0098 | 0.0707 | 0.0758 | 0.0521 | 4.11 |
| F a | 0.8582 | 0.4833 | 0.7427 | 0.0095 | 0.0709 | 0.0747 | 0.0517 | 4.08 |
| F a | 0.5072 | 0.4762 | 0.5019 | 0.0093 | 0.0631 | 0.0837 | 0.0521 | 4.11 |
| F a | 0.4860 | 0.9841 | 0.4980 | 0.0093 | 0.0630 | 0.0838 | 0.0520 | 4.11 |
| F a | 0.6235 | 0.4807 | 0.2557 | 0.0096 | 0.0518 | 0.0563 | 0.0392 | 3.10 |
| F a | 0.8797 | 0.9771 | 0.7442 | 0.0093 | 0.0520 | 0.0558 | 0.0390 | 3.08 |
| F a | 0.7898 | 0.9810 | 0.9918 | 0.0099 | 0.0146 | 0.0318 | 0.0188 | 1.48 |
| F a | 0.9225 | 0.7235 | 0.1446 | 0.0067 | 0.0404 | 0.0555 | 0.0342 | 2.70 |
| F a | 0.0697 | 0.2229 | 0.8527 | 0.0067 | 0.0405 | 0.0554 | 0.0342 | 2.70 |
| F a | 0.1127 | 0.4826 | 0.2560 | 0.0093 | 0.0520 | 0.0559 | 0.0391 | 3.09 |
| F a | 0.2027 | 0.4796 | 0.0082 | 0.0099 | 0.0147 | 0.0317 | 0.0188 | 1.48 |
| F a | 0.2107 | 0.9806 | 0.9920 | 0.0097 | 0.0148 | 0.0315 | 0.0187 | 1.48 |
| F a | 0.6871 | 0.2370 | 0.6226 | 0.0068 | 0.0609 | 0.1072 | 0.0583 | 4.60 |
| F a | 0.3069 | 0.7369 | 0.3836 | 0.0068 | 0.0608 | 0.1076 | 0.0584 | 4.61 |
| F a | 0.9240 | 0.2369 | 0.1470 | 0.0067 | 0.0405 | 0.0554 | 0.0342 | 2.70 |
| F a | 0.3689 | 0.9781 | 0.7443 | 0.0096 | 0.0518 | 0.0563 | 0.0392 | 3.10 |
| F a | 0.0690 | 0.7363 | 0.8559 | 0.0067 | 0.0405 | 0.0555 | 0.0342 | 2.70 |
| F a | 0.7818 | 0.4787 | 0.0081 | 0.0097 | 0.0148 | 0.0315 | 0.0187 | 1.48 |
| F a | 0.9852 | 0.4779 | 0.5028 | 0.0096 | 0.0626 | 0.0847 | 0.0523 | 4.13 |
| F a | 0.0075 | 0.9817 | 0.4976 | 0.0096 | 0.0625 | 0.0845 | 0.0522 | 4.12 |
| F a | 0.6861 | 0.7229 | 0.6170 | 0.0068 | 0.0609 | 0.1072 | 0.0583 | 4.60 |
| F a | 0.3049 | 0.2229 | 0.3777 | 0.0068 | 0.0609 | 0.1074 | 0.0584 | 4.61 |
| Mn a | 0.6861 | 0.9801 | 0.6201 | 0.0069 | 0.0095 | 0.0102 | 0.0088 | 0.70 |
| Mn a | 0.3064 | 0.4798 | 0.3801 | 0.0069 | 0.0095 | 0.0102 | 0.0088 | 0.70 |
| Mn a | 0.0675 | 0.4797 | 0.8579 | 0.0071 | 0.0087 | 0.0142 | 0.0100 | 0.79 |
| Mn a | 0.9248 | 0.9801 | 0.1422 | 0.0071 | 0.0087 | 0.0141 | 0.0100 | 0.79 |
| Sn a | 0.3065 | 0.9799 | 0.3791 | 0.0061 | 0.0089 | 0.0092 | 0.0080 | 0.63 |
| Sn a | 0.6859 | 0.4799 | 0.6210 | 0.0061 | 0.0089 | 0.0092 | 0.0080 | 0.63 |
| Sn a | 0.0668 | 0.9796 | 0.8591 | 0.0061 | 0.0080 | 0.0117 | 0.0086 | 0.68 |
| Sn a | 0.9257 | 0.4803 | 0.1410 | 0.0061 | 0.0080 | 0.0117 | 0.0086 | 0.68 |

| T (K) | Mean U of O | Mean U of F | Mean U of Mn | Mean U of Sn |
| --- | --- | --- | --- | --- |
| 0 | 0.0108 | 0.0058 | 0.0019 | 0.0012 |
| 100 | 0.0327 | 0.0156 | 0.0037 | 0.0030 |
| 200 | 0.0623 | 0.0288 | 0.0065 | 0.0056 |
| 300 | 0.0925 | 0.0424 | 0.0094 | 0.0083 |
| 400 | 0.1230 | 0.0562 | 0.0124 | 0.0110 |
| 600 | 0.1839 | 0.0838 | 0.0185 | 0.0165 |
| 900 | 0.2756 | 0.1254 | 0.0276 | 0.0247 |

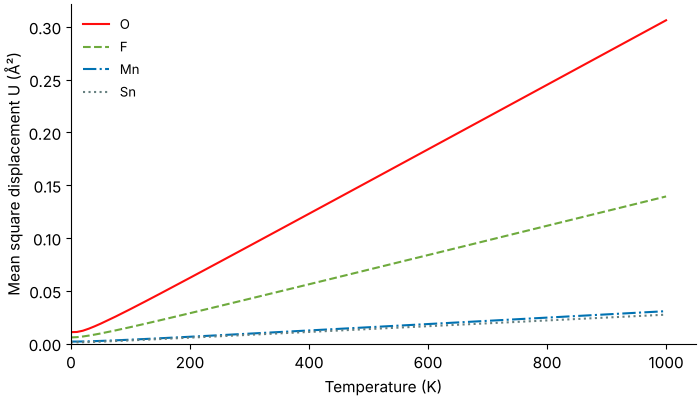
The harmonic mean square displacement along one direction in S1, averaged over directions and over each element's atoms. What remains at 0 K is zero-point motion.

#### The strongest X-ray line, worked through

For 0 2 0, d = 4.0314 Å, so 2θ = 22.03° and sin θ/λ = 0.1240 per Å. Each element's sum is over its atoms in the calculated cell of 36, and holds their phases and thermal factors.

| Element | f (electrons) | Sum, real part | Imaginary part |
| --- | --- | --- | --- |
| O | 6.89 | −3.726 | 0.964 |
| F | 7.97 | 6.713 | −1.749 |
| Mn | 21.71 | 3.841 | −0.989 |
| Sn | 44.90 | 3.845 | −0.992 |

Adding f times each sum gives |F| = 293.1 electrons. The line's strength is |F|² times the number of equivalent reflections, 2, times the Lorentz and polarisation factor (1 + cos²2θ)/(sin²θ·cos θ) = 51.9. Neutrons have the same form without the factor 1 + cos²2θ.

#### Lines

From 2θ = 3.1° to 70°, 191 distinct reflections reach 1% of the strongest for X-rays or for neutrons. These are the 150 strongest. Reflections that overlap are listed apart.

| h k l | d (Å) | 2θ (°) | Equivalents | X-ray F (electrons) | X-ray strength (strongest = 100) | Neutron F (fm) | Neutron strength (strongest = 100) |
| --- | --- | --- | --- | --- | --- | --- | --- |
| 0 0 1 | 11.3789 | 7.76 | 2 | 7.8 | 0.6 | 16.4 | 36.6 |
| 1 0 0 | 5.7797 | 15.32 | 2 | 69.9 | 12.0 | 3.5 | 0.4 |
| 1 0 1 | 5.7788 | 15.32 | 2 | 69.9 | 12.0 | 3.6 | 0.4 |
| 0 0 2 | 5.6894 | 15.56 | 2 | 6.2 | 0.1 | 11.4 | 4.4 |
| 1 −1 0 | 4.6977 | 18.88 | 2 | 71.3 | 8.1 | 32.2 | 24.2 |
| 1 1 0 | 4.6972 | 18.88 | 2 | 70.5 | 8.0 | 31.8 | 23.6 |
| 1 1 1 | 4.6972 | 18.88 | 2 | 71.1 | 8.1 | 32.1 | 24.0 |
| 1 −1 1 | 4.6967 | 18.88 | 2 | 70.3 | 7.9 | 31.7 | 23.4 |
| 1 0 −1 | 4.6946 | 18.89 | 2 | 173.7 | 48.3 | 15.9 | 5.9 |
| 1 0 2 | 4.6932 | 18.89 | 2 | 174.0 | 48.4 | 15.9 | 5.9 |
| 0 1 2 | 4.6495 | 19.07 | 2 | 99.8 | 15.6 | 43.8 | 43.8 |
| 0 1 −2 | 4.6477 | 19.08 | 2 | 99.9 | 15.7 | 43.8 | 43.9 |
| −1 1 1 | 4.0574 | 21.89 | 2 | 28.1 | 0.9 | 12.7 | 2.8 |
| 1 1 −1 | 4.0566 | 21.89 | 2 | 27.9 | 0.9 | 12.6 | 2.8 |
| 1 1 2 | 4.0565 | 21.89 | 2 | 28.3 | 0.9 | 12.7 | 2.8 |
| 1 −1 2 | 4.0556 | 21.90 | 2 | 28.3 | 0.9 | 12.7 | 2.8 |
| 0 2 0 | 4.0314 | 22.03 | 2 | 293.1 | 100.0 | 26.8 | 12.4 |
| 0 2 1 | 3.8005 | 23.39 | 2 | 33.4 | 1.1 | 18.6 | 5.3 |
| 0 2 −1 | 3.7995 | 23.39 | 2 | 33.3 | 1.1 | 18.9 | 5.5 |
| 1 0 −2 | 3.6213 | 24.56 | 2 | 247.6 | 56.8 | 44.5 | 27.7 |
| 1 0 3 | 3.6202 | 24.57 | 2 | 247.6 | 56.8 | 44.6 | 27.8 |
| 1 −2 0 | 3.3067 | 26.94 | 2 | 81.0 | 5.0 | 16.9 | 3.3 |
| 1 2 1 | 3.3065 | 26.94 | 2 | 81.1 | 5.0 | 16.9 | 3.3 |
| 1 2 0 | 3.3064 | 26.94 | 2 | 81.6 | 5.1 | 16.9 | 3.3 |
| 1 −2 1 | 3.3062 | 26.95 | 2 | 81.5 | 5.1 | 16.8 | 3.3 |
| −1 2 1 | 3.0588 | 29.17 | 2 | 137.3 | 12.1 | 6.1 | 0.4 |
| 1 2 2 | 3.0585 | 29.17 | 2 | 137.2 | 12.1 | 5.8 | 0.3 |
| 1 2 −1 | 3.0581 | 29.18 | 2 | 137.8 | 12.2 | 6.0 | 0.4 |
| 1 −2 2 | 3.0577 | 29.18 | 2 | 138.1 | 12.3 | 6.0 | 0.4 |
| 2 0 1 | 2.9875 | 29.88 | 2 | 213.0 | 27.8 | 10.3 | 1.0 |
| 2 0 0 | 2.8898 | 30.92 | 2 | 9.5 | 0.1 | 20.2 | 3.7 |
| 2 0 2 | 2.8894 | 30.92 | 2 | 10.3 | 0.1 | 20.5 | 3.8 |
| 1 0 −3 | 2.8561 | 31.29 | 2 | 79.4 | 3.5 | 16.2 | 2.3 |
| 1 0 4 | 2.8554 | 31.30 | 2 | 79.5 | 3.5 | 16.1 | 2.3 |
| 0 0 4 | 2.8447 | 31.42 | 2 | 166.0 | 15.1 | 42.2 | 15.6 |
| −1 2 2 | 2.6944 | 33.22 | 2 | 122.5 | 7.3 | 45.2 | 16.1 |
| 1 2 3 | 2.6940 | 33.23 | 2 | 122.9 | 7.3 | 44.7 | 15.8 |
| 1 2 −2 | 2.6936 | 33.23 | 2 | 122.3 | 7.3 | 44.8 | 15.8 |
| 1 −2 3 | 2.6931 | 33.24 | 2 | 122.2 | 7.3 | 44.8 | 15.9 |
| −1 1 3 | 2.6925 | 33.25 | 2 | 39.0 | 0.7 | 16.5 | 2.1 |
| 1 1 4 | 2.6919 | 33.26 | 2 | 40.8 | 0.8 | 18.0 | 2.6 |
| −2 1 1 | 2.5137 | 35.69 | 2 | 81.5 | 2.8 | 37.4 | 9.7 |
| 2 1 −1 | 2.5134 | 35.69 | 2 | 78.6 | 2.6 | 34.9 | 8.4 |
| 2 1 3 | 2.5131 | 35.70 | 2 | 82.5 | 2.8 | 38.2 | 10.1 |
| 2 −1 3 | 2.5128 | 35.70 | 2 | 75.9 | 2.4 | 32.6 | 7.4 |
| 1 −3 0 | 2.4371 | 36.85 | 2 | 56.1 | 1.2 | 26.1 | 4.4 |
| 1 3 1 | 2.4370 | 36.85 | 2 | 53.3 | 1.1 | 23.7 | 3.7 |
| 1 3 0 | 2.4369 | 36.85 | 2 | 53.6 | 1.1 | 24.4 | 3.9 |
| 1 −3 1 | 2.4368 | 36.86 | 2 | 56.1 | 1.2 | 26.5 | 4.6 |
| 0 3 2 | 2.4305 | 36.95 | 2 | 76.1 | 2.2 | 33.5 | 7.3 |
| 0 3 −2 | 2.4297 | 36.97 | 2 | 85.6 | 2.8 | 41.5 | 11.2 |
| 2 2 1 | 2.4003 | 37.44 | 2 | 74.2 | 2.1 | 125.6 | 100.0 |
| 2 −2 1 | 2.4003 | 37.44 | 2 | 74.4 | 2.1 | 125.4 | 99.8 |
| −1 2 3 | 2.3309 | 38.59 | 2 | 36.2 | 0.5 | 19.0 | 2.2 |
| 1 2 4 | 2.3305 | 38.60 | 2 | 36.1 | 0.5 | 19.2 | 2.2 |
| 1 2 −3 | 2.3301 | 38.61 | 2 | 36.0 | 0.5 | 19.0 | 2.2 |
| 1 −2 4 | 2.3297 | 38.62 | 2 | 36.0 | 0.5 | 19.0 | 2.2 |
| 0 2 4 | 2.3248 | 38.70 | 2 | 90.8 | 2.9 | 98.8 | 58.2 |
| 0 2 −4 | 2.3239 | 38.72 | 2 | 91.0 | 2.9 | 98.9 | 58.4 |
| −1 1 4 | 2.2377 | 40.27 | 2 | 65.0 | 1.3 | 30.6 | 5.2 |
| 1 1 −4 | 2.2373 | 40.28 | 2 | 61.8 | 1.2 | 27.8 | 4.3 |
| 1 1 5 | 2.2372 | 40.28 | 2 | 67.3 | 1.4 | 32.6 | 5.9 |
| 1 −1 5 | 2.2368 | 40.29 | 2 | 61.4 | 1.2 | 27.4 | 4.2 |
| 2 0 −3 | 2.0605 | 43.91 | 2 | 311.3 | 25.5 | 111.7 | 59.5 |
| 2 0 5 | 2.0598 | 43.92 | 2 | 311.9 | 25.6 | 112.0 | 59.8 |
| 0 4 0 | 2.0157 | 44.93 | 2 | 344.7 | 29.6 | 140.0 | 89.8 |
| 3 0 0 | 1.9266 | 47.14 | 2 | 107.7 | 2.6 | 6.8 | 0.2 |
| 3 0 3 | 1.9263 | 47.14 | 2 | 108.5 | 2.6 | 6.7 | 0.2 |
| −2 3 1 | 1.8855 | 48.23 | 2 | 71.2 | 1.1 | 33.8 | 4.6 |
| 2 3 3 | 1.8853 | 48.23 | 2 | 69.2 | 1.0 | 31.8 | 4.1 |
| 2 3 −1 | 1.8852 | 48.24 | 2 | 66.7 | 0.9 | 29.1 | 3.4 |
| 2 −3 3 | 1.8849 | 48.24 | 2 | 67.4 | 1.0 | 29.8 | 3.6 |
| −1 4 1 | 1.8524 | 49.15 | 2 | 129.6 | 3.4 | 16.2 | 1.0 |
| 1 4 2 | 1.8523 | 49.15 | 2 | 129.4 | 3.4 | 15.8 | 1.0 |
| 1 4 −1 | 1.8520 | 49.15 | 2 | 131.4 | 3.5 | 16.8 | 1.1 |
| 1 −4 2 | 1.8519 | 49.16 | 2 | 132.1 | 3.5 | 17.2 | 1.2 |
| 0 1 6 | 1.8463 | 49.32 | 2 | 64.4 | 0.8 | 29.3 | 3.3 |
| 0 1 −6 | 1.8459 | 49.33 | 2 | 58.8 | 0.7 | 23.4 | 2.1 |
| −2 2 3 | 1.8349 | 49.64 | 2 | 231.9 | 10.7 | 51.7 | 10.3 |
| 2 2 −3 | 1.8345 | 49.66 | 2 | 231.9 | 10.7 | 51.4 | 10.2 |
| 2 2 5 | 1.8345 | 49.66 | 2 | 232.7 | 10.8 | 52.1 | 10.5 |
| 2 −2 5 | 1.8341 | 49.67 | 2 | 232.0 | 10.7 | 51.1 | 10.1 |
| 3 0 −1 | 1.8249 | 49.94 | 2 | 207.7 | 8.5 | 64.7 | 16.0 |
| 3 0 4 | 1.8244 | 49.95 | 2 | 207.0 | 8.4 | 64.4 | 15.9 |
| −1 4 2 | 1.7615 | 51.86 | 2 | 185.5 | 6.2 | 42.5 | 6.5 |
| 1 4 3 | 1.7614 | 51.87 | 2 | 185.6 | 6.2 | 42.7 | 6.6 |
| 1 4 −2 | 1.7610 | 51.88 | 2 | 184.9 | 6.2 | 42.9 | 6.6 |
| 1 −4 3 | 1.7609 | 51.88 | 2 | 184.7 | 6.1 | 42.9 | 6.6 |
| 1 3 5 | 1.7602 | 51.91 | 2 | 55.1 | 0.5 | 24.8 | 2.2 |
| 1 3 −4 | 1.7597 | 51.92 | 2 | 56.9 | 0.6 | 27.2 | 2.6 |
| 1 −3 5 | 1.7595 | 51.93 | 2 | 56.7 | 0.6 | 26.9 | 2.6 |
| 3 0 −2 | 1.6986 | 53.94 | 2 | 72.0 | 0.9 | 28.7 | 2.8 |
| 3 0 5 | 1.6981 | 53.95 | 2 | 72.6 | 0.9 | 29.0 | 2.8 |
| 1 0 −6 | 1.6801 | 54.58 | 2 | 211.5 | 7.2 | 48.4 | 7.7 |
| 1 0 7 | 1.6798 | 54.59 | 2 | 211.4 | 7.2 | 48.2 | 7.7 |
| 2 4 1 | 1.6710 | 54.90 | 2 | 184.4 | 5.4 | 5.2 | 0.1 |
| 2 −4 1 | 1.6709 | 54.90 | 2 | 185.0 | 5.4 | 5.9 | 0.1 |
| −3 2 1 | 1.6626 | 55.20 | 2 | 135.7 | 2.9 | 7.6 | 0.2 |
| 3 2 −1 | 1.6624 | 55.21 | 2 | 134.6 | 2.8 | 8.2 | 0.2 |
| 3 2 4 | 1.6623 | 55.21 | 2 | 135.2 | 2.9 | 7.7 | 0.2 |
| 3 −2 4 | 1.6620 | 55.22 | 2 | 134.1 | 2.8 | 8.4 | 0.2 |
| 0 4 4 | 1.6450 | 55.84 | 2 | 154.1 | 3.6 | 23.0 | 1.7 |
| 0 4 −4 | 1.6444 | 55.87 | 2 | 155.8 | 3.7 | 21.7 | 1.5 |
| −2 1 5 | 1.5708 | 58.73 | 2 | 72.7 | 0.7 | 43.5 | 5.6 |
| 2 1 −5 | 1.5706 | 58.74 | 2 | 72.0 | 0.7 | 42.5 | 5.3 |
| 2 1 7 | 1.5703 | 58.75 | 2 | 73.9 | 0.7 | 44.9 | 5.9 |
| 2 −1 7 | 1.5701 | 58.76 | 2 | 71.9 | 0.7 | 42.4 | 5.3 |
| 1 −5 0 | 1.5533 | 59.46 | 2 | 56.4 | 0.4 | 35.4 | 3.6 |
| 1 5 1 | 1.5533 | 59.46 | 2 | 55.2 | 0.4 | 34.1 | 3.4 |
| 1 5 0 | 1.5532 | 59.46 | 2 | 54.2 | 0.4 | 33.8 | 3.3 |
| 1 −5 1 | 1.5532 | 59.46 | 2 | 55.2 | 0.4 | 34.9 | 3.5 |
| 0 5 2 | 1.5516 | 59.53 | 2 | 75.8 | 0.8 | 43.7 | 5.5 |
| 0 5 −2 | 1.5513 | 59.54 | 2 | 80.1 | 0.8 | 48.6 | 6.8 |
| −1 2 6 | 1.5510 | 59.56 | 2 | 152.3 | 3.1 | 11.2 | 0.4 |
| 1 2 7 | 1.5508 | 59.56 | 2 | 152.1 | 3.0 | 11.5 | 0.4 |
| 1 2 −6 | 1.5506 | 59.57 | 2 | 151.4 | 3.0 | 11.9 | 0.4 |
| 1 −2 7 | 1.5504 | 59.58 | 2 | 151.3 | 3.0 | 12.0 | 0.4 |
| −3 1 3 | 1.5363 | 60.19 | 2 | 69.2 | 0.6 | 45.0 | 5.8 |
| 3 1 −3 | 1.5361 | 60.19 | 2 | 67.8 | 0.6 | 43.5 | 5.4 |
| 3 1 6 | 1.5358 | 60.21 | 2 | 69.6 | 0.6 | 45.5 | 5.9 |
| 3 −1 6 | 1.5357 | 60.21 | 2 | 66.7 | 0.6 | 42.1 | 5.0 |
| 4 0 2 | 1.4938 | 62.09 | 2 | 253.1 | 7.7 | 111.3 | 33.6 |
| −2 4 3 | 1.4411 | 64.62 | 2 | 229.7 | 5.8 | 90.9 | 21.1 |
| 2 4 5 | 1.4409 | 64.63 | 2 | 230.3 | 5.8 | 91.3 | 21.3 |
| 2 4 −3 | 1.4407 | 64.64 | 2 | 230.5 | 5.8 | 91.4 | 21.4 |
| 2 −4 5 | 1.4405 | 64.66 | 2 | 230.9 | 5.9 | 91.4 | 21.4 |
| 0 0 8 | 1.4224 | 65.58 | 2 | 201.3 | 4.3 | 85.4 | 18.3 |
| 4 −1 0 | 1.4223 | 65.58 | 2 | 67.0 | 0.5 | 38.0 | 3.6 |
| 4 1 0 | 1.4222 | 65.59 | 2 | 68.7 | 0.5 | 40.1 | 4.0 |
| 4 1 4 | 1.4221 | 65.60 | 2 | 69.5 | 0.5 | 41.2 | 4.3 |
| 4 −1 4 | 1.4220 | 65.60 | 2 | 68.2 | 0.5 | 39.4 | 3.9 |
| 4 2 2 | 1.4007 | 66.73 | 2 | 177.6 | 3.2 | 20.5 | 1.0 |
| 4 −2 2 | 1.4007 | 66.73 | 2 | 177.1 | 3.2 | 19.9 | 1.0 |
| −2 5 1 | 1.3770 | 68.03 | 2 | 71.0 | 0.5 | 43.3 | 4.5 |
| 2 5 3 | 1.3769 | 68.03 | 2 | 71.8 | 0.5 | 44.4 | 4.7 |
| 2 5 −1 | 1.3768 | 68.04 | 2 | 66.3 | 0.4 | 36.7 | 3.2 |
| 2 −5 3 | 1.3767 | 68.05 | 2 | 64.9 | 0.4 | 34.8 | 2.9 |
| −2 3 5 | 1.3759 | 68.09 | 2 | 61.1 | 0.4 | 34.1 | 2.8 |
| 2 3 7 | 1.3756 | 68.11 | 2 | 60.7 | 0.4 | 33.6 | 2.7 |
| 2 3 −5 | 1.3755 | 68.12 | 2 | 66.4 | 0.4 | 41.0 | 4.0 |
| 2 −3 7 | 1.3752 | 68.13 | 2 | 67.7 | 0.4 | 42.6 | 4.3 |
| −3 4 1 | 1.3529 | 69.41 | 2 | 164.2 | 2.6 | 58.2 | 7.9 |
| 3 4 4 | 1.3528 | 69.42 | 2 | 163.5 | 2.5 | 57.6 | 7.7 |
| 3 4 −1 | 1.3527 | 69.42 | 2 | 162.4 | 2.5 | 56.9 | 7.5 |
| 3 −4 4 | 1.3525 | 69.43 | 2 | 162.2 | 2.5 | 57.0 | 7.5 |
| −3 3 3 | 1.3525 | 69.44 | 2 | 59.8 | 0.3 | 38.4 | 3.4 |
| 3 3 −3 | 1.3522 | 69.45 | 2 | 60.3 | 0.3 | 39.5 | 3.6 |
| 3 3 6 | 1.3522 | 69.45 | 2 | 57.5 | 0.3 | 35.2 | 2.9 |
| 3 −3 6 | 1.3519 | 69.47 | 2 | 62.1 | 0.4 | 41.9 | 4.1 |
| 0 6 0 | 1.3438 | 69.95 | 2 | 163.4 | 2.5 | 0.5 | 0.0 |

### Limits

As a test, six supercells were drawn from the harmonic phonons' own distribution of displacements, with zero-point motion. This is the rms force that the harmonic constants miss in them, as a share of the whole, at the first of 100, 300 and 600 K where it passes 40%. The test's supercell is smaller than the phonons', and has harmonic constants of its own. A large share need not shift an element's mean frequency much.

| T (K) | All atoms of S1 | O | F | Mn | Sn |
| --- | --- | --- | --- | --- | --- |
| 300 | 57% | 71% | 45% | 39% | 35% |

Texture, absorption, anomalous scattering and diffuse scattering are left out. The neutron pattern is the nuclei's alone, with no magnetic lines. With the force constants interpolated between the supercell's own wave vectors, S1 has imaginary modes down to 0.52i THz, which are left out of any sum that meets them. At q = (0, 0, 1/2) in the conventional cell's reciprocal axes, interpolation gives 0.52i THz, and a supercell that holds that wave vector gives 0.50i THz. So the structure may distort when cold, and values that hang on the lowest modes are unsure. In S1 57% of the rms force at 300 K isn't harmonic, so its values at that temperature and above are rough. No separate long-range electric term is added to the phonons, so the splitting of longitudinal from transverse optical modes is missing at Γ and rough near it. Fluorescence from Mn would raise the background at this wavelength (copper Kα₁).

Further known sources of error: a numerical error that none of the above covers.

## Local structure and the atoms' vibrations of polymorph S1

The phonons here are calculated in the learned interatomic potential that was used for the structure search.

Total scattering and X-ray absorption fine structure see distances between atoms, blurred by vibration. Neighbours tend to move together, so the blur is less than their separate motions would give. For two atoms joined by the unit vector d, the mean square relative displacement is σ² = d·U₁·d + d·U₂·d − 2⟨(d·u₁)(d·u₂)⟩, where U is an atom's own mean square displacement and the last term is summed over all the phonons with their phases.

### Polymorph S1

The phonons are the learned potential's, from a supercell of 2844 atoms and a mesh of 10×8×6 wave vectors. Distances are those of its static structure, with no thermal expansion.

#### Near contacts

Each row is a set of contacts that symmetry makes equal, in the first shell of its two elements. Two elements are listed if their shortest distance is within 1.25 times the larger of their nearest-neighbour distances. A shell ends at the widest gap in their distances that begins within 1.35 times the shortest. σ² is in Å². The last column is the share of the two atoms' separate motion at 300 K that their moving together removes.

| Pair | Length (Å) | In the primitive cell | σ² at 20 K | σ² at 100 K | σ² at 200 K | σ² at 300 K | σ² at 450 K | σ² at 600 K | Correlation |
| --- | --- | --- | --- | --- | --- | --- | --- | --- | --- |
| O–O | 1.204 | 1 | 0.0013 | 0.0013 | 0.0013 | 0.0013 | 0.0013 | 0.0014 | 100% |
| O–O | 1.204 | 1 | 0.0013 | 0.0013 | 0.0013 | 0.0013 | 0.0013 | 0.0014 | 100% |
| Mn–F | 2.087 | 1 | 0.0030 | 0.0033 | 0.0043 | 0.0055 | 0.0075 | 0.0097 | 76% |
| Mn–F | 2.087 | 1 | 0.0030 | 0.0033 | 0.0043 | 0.0055 | 0.0075 | 0.0097 | 76% |
| Mn–F | 2.087 | 1 | 0.0030 | 0.0033 | 0.0043 | 0.0055 | 0.0075 | 0.0097 | 76% |
| Mn–F | 2.087 | 1 | 0.0030 | 0.0033 | 0.0043 | 0.0055 | 0.0075 | 0.0097 | 76% |
| Mn–F | 2.098 | 1 | 0.0030 | 0.0033 | 0.0042 | 0.0054 | 0.0075 | 0.0096 | 62% |
| Mn–F | 2.098 | 1 | 0.0030 | 0.0033 | 0.0042 | 0.0054 | 0.0075 | 0.0096 | 62% |
| Mn–F | 2.098 | 1 | 0.0030 | 0.0033 | 0.0042 | 0.0054 | 0.0075 | 0.0096 | 62% |
| Mn–F | 2.098 | 1 | 0.0030 | 0.0033 | 0.0042 | 0.0054 | 0.0075 | 0.0096 | 62% |
| Mn–F | 2.101 | 1 | 0.0030 | 0.0034 | 0.0044 | 0.0056 | 0.0078 | 0.0100 | 72% |
| Mn–F | 2.101 | 1 | 0.0030 | 0.0034 | 0.0044 | 0.0056 | 0.0078 | 0.0100 | 72% |
| Mn–F | 2.101 | 1 | 0.0030 | 0.0034 | 0.0044 | 0.0056 | 0.0078 | 0.0100 | 72% |
| Mn–F | 2.101 | 1 | 0.0030 | 0.0034 | 0.0044 | 0.0056 | 0.0078 | 0.0100 | 72% |
| Mn–F | 2.102 | 1 | 0.0030 | 0.0033 | 0.0043 | 0.0055 | 0.0075 | 0.0097 | 60% |
| Mn–F | 2.102 | 1 | 0.0030 | 0.0033 | 0.0043 | 0.0055 | 0.0075 | 0.0097 | 60% |
| Mn–F | 2.102 | 1 | 0.0030 | 0.0033 | 0.0043 | 0.0055 | 0.0075 | 0.0097 | 60% |
| Mn–F | 2.102 | 1 | 0.0030 | 0.0033 | 0.0043 | 0.0055 | 0.0075 | 0.0097 | 60% |
| Mn–F | 2.112 | 1 | 0.0031 | 0.0035 | 0.0046 | 0.0060 | 0.0083 | 0.0107 | 69% |
| Mn–F | 2.112 | 1 | 0.0031 | 0.0035 | 0.0046 | 0.0060 | 0.0083 | 0.0107 | 69% |
| Mn–F | 2.112 | 1 | 0.0031 | 0.0035 | 0.0046 | 0.0060 | 0.0083 | 0.0107 | 70% |
| Mn–F | 2.112 | 1 | 0.0031 | 0.0035 | 0.0046 | 0.0060 | 0.0083 | 0.0107 | 70% |
| Mn–F | 2.141 | 1 | 0.0040 | 0.0043 | 0.0056 | 0.0073 | 0.0103 | 0.0133 | 71% |
| Mn–F | 2.141 | 1 | 0.0040 | 0.0043 | 0.0056 | 0.0074 | 0.0103 | 0.0133 | 71% |
| Mn–F | 2.141 | 1 | 0.0040 | 0.0043 | 0.0056 | 0.0073 | 0.0103 | 0.0133 | 71% |
| Mn–F | 2.141 | 1 | 0.0040 | 0.0043 | 0.0056 | 0.0073 | 0.0103 | 0.0133 | 71% |
| Sn–F | 1.948 | 1 | 0.0018 | 0.0018 | 0.0019 | 0.0022 | 0.0027 | 0.0033 | 90% |
| Sn–F | 1.948 | 1 | 0.0018 | 0.0018 | 0.0019 | 0.0022 | 0.0027 | 0.0033 | 89% |
| Sn–F | 1.948 | 1 | 0.0018 | 0.0018 | 0.0019 | 0.0022 | 0.0027 | 0.0033 | 89% |
| Sn–F | 1.948 | 1 | 0.0018 | 0.0018 | 0.0019 | 0.0022 | 0.0027 | 0.0033 | 90% |
| Sn–F | 1.953 | 1 | 0.0018 | 0.0018 | 0.0019 | 0.0022 | 0.0027 | 0.0033 | 88% |
| Sn–F | 1.953 | 1 | 0.0018 | 0.0018 | 0.0019 | 0.0022 | 0.0027 | 0.0033 | 89% |
| Sn–F | 1.953 | 1 | 0.0018 | 0.0018 | 0.0019 | 0.0022 | 0.0027 | 0.0033 | 89% |
| Sn–F | 1.953 | 1 | 0.0018 | 0.0018 | 0.0019 | 0.0022 | 0.0027 | 0.0033 | 88% |
| Sn–F | 1.953 | 1 | 0.0018 | 0.0018 | 0.0020 | 0.0022 | 0.0027 | 0.0033 | 83% |
| Sn–F | 1.953 | 1 | 0.0018 | 0.0018 | 0.0020 | 0.0022 | 0.0027 | 0.0033 | 83% |
| Sn–F | 1.953 | 1 | 0.0018 | 0.0018 | 0.0020 | 0.0022 | 0.0027 | 0.0033 | 83% |
| Sn–F | 1.953 | 1 | 0.0018 | 0.0018 | 0.0020 | 0.0022 | 0.0027 | 0.0033 | 83% |
| Sn–F | 1.954 | 1 | 0.0018 | 0.0019 | 0.0020 | 0.0022 | 0.0028 | 0.0034 | 88% |
| Sn–F | 1.954 | 1 | 0.0018 | 0.0019 | 0.0020 | 0.0022 | 0.0028 | 0.0034 | 88% |
| Sn–F | 1.954 | 1 | 0.0018 | 0.0019 | 0.0020 | 0.0022 | 0.0028 | 0.0034 | 88% |
| Sn–F | 1.954 | 1 | 0.0018 | 0.0019 | 0.0020 | 0.0022 | 0.0028 | 0.0034 | 88% |
| Sn–F | 1.958 | 1 | 0.0019 | 0.0019 | 0.0020 | 0.0023 | 0.0028 | 0.0035 | 89% |
| Sn–F | 1.958 | 1 | 0.0018 | 0.0019 | 0.0020 | 0.0022 | 0.0028 | 0.0034 | 83% |
| Sn–F | 1.958 | 1 | 0.0018 | 0.0019 | 0.0020 | 0.0022 | 0.0028 | 0.0034 | 83% |
| Sn–F | 1.958 | 1 | 0.0019 | 0.0019 | 0.0020 | 0.0023 | 0.0028 | 0.0035 | 89% |
| Sn–F | 1.958 | 1 | 0.0019 | 0.0019 | 0.0020 | 0.0023 | 0.0028 | 0.0035 | 89% |
| Sn–F | 1.958 | 1 | 0.0018 | 0.0019 | 0.0020 | 0.0022 | 0.0028 | 0.0034 | 83% |
| Sn–F | 1.958 | 1 | 0.0018 | 0.0019 | 0.0020 | 0.0022 | 0.0028 | 0.0034 | 83% |
| Sn–F | 1.958 | 1 | 0.0019 | 0.0019 | 0.0020 | 0.0023 | 0.0028 | 0.0035 | 89% |

Where a shell is narrow, a measurement sees its thermal σ² and the static variance of its lengths added together. By kind, and split at any gap of over 0.2 Å, these are:

| Pair | Contacts in the primitive cell | Mean length (Å) | Static variance (Å²) | Thermal σ² at 20 K (Å²) | At 300 K | Range of lengths (Å) | Range of σ² at 300 K |
| --- | --- | --- | --- | --- | --- | --- | --- |
| O–O | 2 | 1.204 | 0.0000 | 0.0013 | 0.0013 | 1.204 to 1.204 | 0.0013 to 0.0013 |
| Mn–F | 24 | 2.107 | 0.0003 | 0.0032 | 0.0059 | 2.087 to 2.141 | 0.0054 to 0.0074 |
| Sn–F | 24 | 1.954 | 0.0000 | 0.0018 | 0.0022 | 1.948 to 1.958 | 0.0022 to 0.0023 |

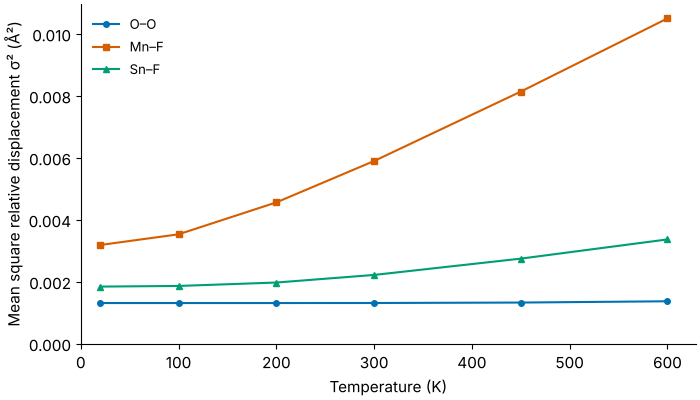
The mean σ² of each kind of near contact in S1. A stiff bond has a small value that rises slowly.

#### Pair distribution

Every pair within 13.5 Å adds a Gaussian of variance σ² at its distance. With ρᵢⱼ(r) the pairs of two elements per Å and per atom, each counted from both of its atoms, ρ the atoms per Å³ and w an element's weight, G(r) = Σ wᵢ·wⱼ·ρᵢⱼ(r)/(⟨w⟩²·r) − 4πr·ρ. Here ρ = 1/15.427. For X-rays w is taken as the atomic number, and for neutrons it is the natural element's scattering length in pymatgen's table. That length is negative for Mn, whose pairs with the other elements give negative peaks. At 300 K, in 1/Å²:

| r (Å) | X-rays | neutrons |
| --- | --- | --- |
| 1.20 | −0.70 | 0.57 |
| 1.30 | −1.05 | −1.02 |
| 1.40 | −1.14 | −1.14 |
| 1.50 | −1.22 | −1.22 |
| 1.60 | −1.30 | −1.30 |
| 1.70 | −1.38 | −1.38 |
| 1.80 | −1.41 | −1.42 |
| 1.90 | 4.54 | 3.29 |
| 2.00 | 6.49 | 2.67 |
| 2.10 | 1.53 | −4.73 |
| 2.20 | −0.35 | −3.16 |
| 2.30 | −1.69 | −1.88 |
| 2.40 | −1.82 | −1.40 |
| 2.50 | −1.72 | −0.65 |
| 2.60 | −1.41 | 0.97 |
| 2.70 | −0.82 | 3.68 |
| 2.80 | −0.60 | 4.86 |
| 2.90 | −0.97 | 3.55 |
| 3.00 | −1.45 | 1.81 |
| 3.10 | −1.73 | 0.59 |
| 3.20 | −1.31 | −0.44 |
| 3.30 | −1.26 | −1.11 |
| 3.40 | −2.12 | −1.28 |
| 3.50 | −2.15 | −1.38 |
| 3.60 | −2.00 | −1.43 |
| 3.70 | −1.80 | −1.41 |
| 3.80 | −1.52 | −0.95 |
| 3.90 | −0.21 | 0.04 |
| 4.00 | 4.95 | −1.93 |
| 4.10 | 5.25 | −2.02 |
| 4.20 | 0.54 | −0.61 |
| 4.30 | 0.37 | −0.69 |
| 4.40 | 1.24 | −0.81 |
| 4.50 | 1.88 | −0.44 |
| 4.60 | 1.87 | 0.13 |
| 4.70 | 1.29 | 0.68 |
| 4.80 | 0.40 | 1.04 |
| 4.90 | −0.62 | 1.15 |
| 5.00 | −1.42 | 1.05 |
| 5.10 | −1.58 | 0.96 |
| 5.20 | −1.56 | 0.85 |
| 5.30 | −2.07 | 0.59 |
| 5.40 | −2.17 | 0.38 |
| 5.50 | −1.42 | 0.43 |
| 5.60 | 0.63 | 0.84 |
| 5.70 | 3.44 | 1.34 |
| 5.80 | 3.23 | 1.11 |
| 5.90 | 1.74 | 0.22 |
| 6.00 | 1.72 | −0.29 |
| 6.10 | 1.58 | 0.58 |
| 6.20 | 0.82 | 0.90 |
| 6.30 | −0.42 | 0.22 |
| 6.40 | −1.26 | −0.11 |
| 6.50 | −1.60 | −0.23 |
| 6.60 | −1.14 | −0.47 |
| 6.70 | −0.39 | −0.94 |
| 6.80 | −0.42 | −1.49 |
| 6.90 | −0.89 | −1.60 |
| 7.00 | −0.75 | −1.19 |
| 7.10 | 0.59 | −0.63 |
| 7.20 | 1.90 | −0.22 |
| 7.30 | 1.55 | 0.02 |
| 7.40 | 0.05 | 0.20 |
| 7.50 | −1.32 | 0.42 |
| 7.60 | −1.95 | 0.61 |
| 7.70 | −1.52 | 0.63 |
| 7.80 | −0.60 | 0.53 |
| 7.90 | −0.47 | 0.51 |
| 8.00 | −0.01 | 0.78 |

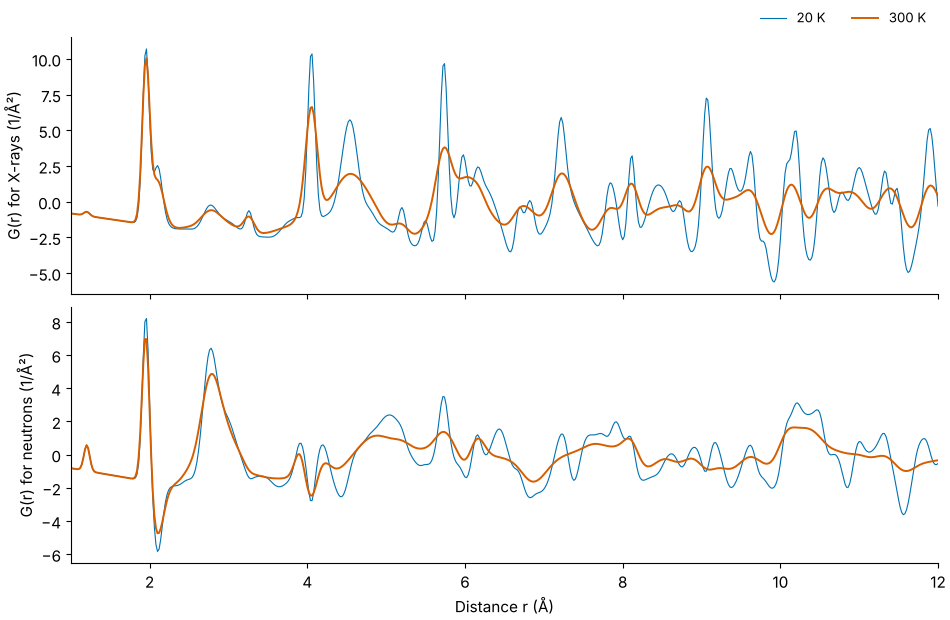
The reduced pair distribution function of S1 at 20 and 300 K, weighted for X-rays and for neutrons. The peaks' widths come from harmonic vibration alone, with no instrument's blur.

#### Kinetic energies and isotopes

An atom's kinetic energy K is half of its share of every mode's energy, and its mean force constant is its mass times its mean square angular frequency. K exceeds the classical 3kT/2 by an amount that, when hot, goes as the force constant over the mass, so among one element's sites the stiffest draws the heavy isotopes most. Modes too soft to count elsewhere are given their classical energy here. For a nominal isotope one unit heavier than the element's mean mass m, whether or not it has one, ln β = (K/kT − 3/2)/(m + 1), to first order in the mass. For the first site below at 300 K that is (58.431/25.852 − 1.5)/(16.00 + 1) = 44.72×10⁻³. Between two phases at equilibrium the difference of their 1000 ln β is the vibrational part of the fractionation, per thousand. In the heaviest elements the nucleus's size matters more.

| Element | Atoms | Nearest neighbour (Å) | K at 20 K (meV) | K at 300 K | K at 600 K | Force constant (N/m) | 1000 ln β at 300 K | At 600 K |
| --- | --- | --- | --- | --- | --- | --- | --- | --- |
| O | 1 | 1.204 | 34.672 | 58.431 | 91.231 | 422 | 44.72 | 15.56 |
| O | 1 | 1.204 | 34.663 | 58.429 | 91.230 | 422 | 44.72 | 15.56 |
| O | 1 | 1.204 | 34.665 | 58.429 | 91.230 | 422 | 44.72 | 15.56 |
| O | 1 | 1.204 | 34.662 | 58.429 | 91.229 | 422 | 44.72 | 15.56 |
| F | 1 | 1.953 | 26.594 | 47.203 | 82.100 | 141 | 16.30 | 4.39 |
| F | 1 | 1.953 | 26.593 | 47.203 | 82.100 | 141 | 16.30 | 4.39 |
| F | 1 | 1.953 | 26.595 | 47.204 | 82.100 | 141 | 16.30 | 4.39 |
| F | 1 | 1.953 | 26.594 | 47.204 | 82.100 | 141 | 16.30 | 4.39 |
| F | 1 | 1.954 | 26.439 | 47.035 | 81.998 | 138 | 15.97 | 4.30 |
| F | 1 | 1.954 | 26.439 | 47.035 | 81.998 | 138 | 15.97 | 4.30 |
| F | 1 | 1.948 | 26.628 | 47.216 | 82.111 | 141 | 16.32 | 4.40 |
| F | 1 | 1.948 | 26.627 | 47.216 | 82.111 | 141 | 16.32 | 4.40 |
| F | 1 | 1.958 | 31.049 | 48.322 | 82.630 | 156 | 18.46 | 4.91 |
| F | 1 | 1.958 | 26.734 | 47.079 | 82.020 | 138 | 16.06 | 4.32 |
| F | 1 | 1.958 | 26.728 | 47.075 | 82.018 | 138 | 16.05 | 4.32 |
| F | 1 | 1.948 | 26.627 | 47.216 | 82.110 | 141 | 16.32 | 4.40 |
| F | 1 | 1.958 | 31.047 | 48.321 | 82.629 | 156 | 18.46 | 4.91 |
| F | 1 | 1.958 | 31.049 | 48.322 | 82.629 | 156 | 18.46 | 4.91 |
| F | 1 | 1.953 | 26.554 | 47.120 | 82.049 | 139 | 16.13 | 4.35 |
| F | 1 | 1.953 | 26.552 | 47.118 | 82.049 | 139 | 16.13 | 4.34 |
| F | 1 | 1.958 | 26.729 | 47.075 | 82.018 | 138 | 16.05 | 4.32 |
| F | 1 | 1.948 | 26.627 | 47.216 | 82.110 | 141 | 16.32 | 4.40 |
| F | 1 | 1.958 | 26.733 | 47.078 | 82.020 | 138 | 16.05 | 4.32 |
| F | 1 | 1.958 | 31.049 | 48.322 | 82.630 | 156 | 18.46 | 4.91 |
| F | 1 | 1.954 | 26.439 | 47.035 | 81.998 | 138 | 15.97 | 4.30 |
| F | 1 | 1.954 | 26.440 | 47.035 | 81.999 | 138 | 15.97 | 4.30 |
| F | 1 | 1.953 | 26.551 | 47.118 | 82.048 | 139 | 16.13 | 4.34 |
| F | 1 | 1.953 | 26.553 | 47.119 | 82.049 | 139 | 16.13 | 4.35 |
| Mn | 1 | 2.101 | 19.713 | 42.454 | 79.437 | 165 | 2.54 | 0.65 |
| Mn | 1 | 2.101 | 19.713 | 42.454 | 79.437 | 165 | 2.54 | 0.65 |
| Mn | 1 | 2.087 | 19.623 | 42.534 | 79.481 | 169 | 2.60 | 0.67 |
| Mn | 1 | 2.087 | 19.623 | 42.534 | 79.481 | 169 | 2.60 | 0.67 |
| Sn | 1 | 1.953 | 21.962 | 44.755 | 80.739 | 613 | 1.93 | 0.51 |
| Sn | 1 | 1.953 | 21.962 | 44.755 | 80.739 | 613 | 1.93 | 0.51 |
| Sn | 1 | 1.948 | 21.637 | 44.760 | 80.748 | 616 | 1.93 | 0.52 |
| Sn | 1 | 1.948 | 21.637 | 44.760 | 80.748 | 616 | 1.93 | 0.52 |

### Limits

As a test, six supercells were drawn from the harmonic phonons' own distribution of displacements, with zero-point motion. This is the rms force that the harmonic constants miss in them, as a share of the whole, at the first of 100, 300 and 600 K where it passes 40%. The test's supercell is smaller than the phonons', and has harmonic constants of its own. A large share need not shift an element's mean frequency much.

| T (K) | All atoms of S1 | O | F | Mn | Sn |
| --- | --- | --- | --- | --- | --- |
| 300 | 57% | 71% | 45% | 39% | 35% |

The motion is harmonic, so the peaks are symmetric. These values have no error bar of their own. With the force constants interpolated between the supercell's own wave vectors, S1 has imaginary modes down to 0.52i THz, which are left out of any sum that meets them. At q = (0, 0, 1/2) in the conventional cell's reciprocal axes, interpolation gives 0.52i THz, and a supercell that holds that wave vector gives 0.50i THz. So the structure may distort when cold, and values that hang on the lowest modes are unsure. The potential has no spins, so magnetic order, its heat capacity and its coupling to the lattice are left out. In S1 57% of the rms force at 300 K isn't harmonic, so its values at that temperature and above are rough. No separate long-range electric term is added to the phonons, so the splitting of longitudinal from transverse optical modes is missing at Γ and rough near it.

## Optical properties of MnSnOF6 in polymorph S1

It is one ordered structure, in space group P1.

#### Set-up

The cell has 36 atoms, and these vectors in Å, which fix the axes x, y and z and all fractional coordinates: a₁ = (5.9597, -0.0002, 0.0002); a₂ = (0.0004, 8.1233, -0.0010); a₃ = (2.9760, 0.0060, 11.5013). The ground state is that of r²SCAN+rVV10 in VASP, at 600 eV on a 3×2×2 mesh, with 308 valence electrons. A Hubbard U − J of 1.7 eV on the d shell of Mn is added, as calculated in VASP for this composition, chosen within the range tried to match HSE06's moment, and the structure is kept as it was relaxed, without a U and with the relaxation's own spins. The spins are in the lowest collinear order that was found for a cell of 36 atoms, with opposed sublattices.

```
       N       E                     dE             d eps       ncg     rms          rms(c)
DAV:   1     0.944459696937E+04    0.94446E+04   -0.11099E+05 11056   0.863E+03
DAV:   2     0.397853755846E+04   -0.54661E+04   -0.48100E+04  8972   0.230E+03
DAV:   3     0.945734552279E+03   -0.30328E+04   -0.28719E+04 10152   0.973E+02
DAV:   4    -0.878456718786E+02   -0.10336E+04   -0.95929E+03 11512   0.666E+02
DAV:   5    -0.369233006725E+03   -0.28139E+03   -0.26317E+03 11788   0.519E+02
DAV:   6    -0.449197650207E+03   -0.79965E+02   -0.76078E+02 12032   0.320E+02    0.687E+01
DAV:   7    -0.333327719737E+03    0.11587E+03   -0.27924E+02 11776   0.215E+02    0.440E+01
DAV:   8    -0.339252401526E+03   -0.59247E+01   -0.61076E+01 12032   0.101E+02    0.354E+01
DAV:   9    -0.337750146450E+03    0.15023E+01   -0.45187E+01 12008   0.101E+02    0.178E+01
DAV:  10    -0.339658090964E+03   -0.19079E+01   -0.12644E+01 11824   0.570E+01    0.133E+01
DAV:  11    -0.340143908774E+03   -0.48582E+00   -0.29548E+00 11712   0.228E+01    0.572E+00
DAV:  12    -0.340113563932E+03    0.30345E-01   -0.10183E+00 11368   0.169E+01    0.372E+00
DAV:  13    -0.340138922648E+03   -0.25359E-01   -0.36300E-01 11944   0.611E+00    0.204E+00
DAV:  14    -0.340149044589E+03   -0.10122E-01   -0.12392E-01 11312   0.639E+00    0.164E+00
DAV:  15    -0.340141535660E+03    0.75089E-02   -0.43124E-02 11528   0.332E+00    0.428E-01
DAV:  16    -0.340143368695E+03   -0.18330E-02   -0.20637E-02 11872   0.173E+00    0.257E-01
DAV:  17    -0.340143671530E+03   -0.30283E-03   -0.48551E-03 11192   0.981E-01    0.961E-02
DAV:  18    -0.340143839315E+03   -0.16779E-03   -0.13414E-03 11856   0.378E-01    0.628E-02
DAV:  19    -0.340143933184E+03   -0.93869E-04   -0.43374E-04  9592   0.214E-01    0.382E-02
DAV:  20    -0.340143963285E+03   -0.30101E-04   -0.15663E-04  6536   0.120E-01    0.269E-02
DAV:  21    -0.340143997838E+03   -0.34553E-04   -0.62572E-05  5480   0.717E-02    0.755E-03
DAV:  22    -0.340144004432E+03   -0.65940E-05   -0.25723E-05  5120   0.668E-02
   1 F= -.34014400E+03 E0= -.34014400E+03  d E =-.289971E-11  mag=     0.0000
```

Its density was then held while many empty bands were found on other meshes. ε₂ is the sum of the squared dipoles of all the vertical transitions at each energy, broadened by Gaussians of 0.1 eV, since tetrahedra need too much memory in so large a cell. This treats electrons and holes as independent, so it has no excitons, no local fields and no transitions that need a phonon. These are the optical run's main settings.

```
ENCUT = 600
NBANDS = 319
ISMEAR = 0
SIGMA = 0.1
ISPIN = 2
LDAU = True
LDAUL = -1 -1 2 -1
LDAUU = 0.0 0.0 1.7 0.0
METAGGA = R2SCAN
LUSE_VDW = True
BPARAM = 11.95
CPARAM = 0.0093
ICHARG = 11
LOPTICS = True
OMEGAMAX = 120
NEDOS = 12001
CSHIFT = 1e-06
```

#### Convergence

On the 4×2×1 mesh VASP's real part begins with the static tensor:

```
  frequency dependent      REAL DIELECTRIC FUNCTION (independent particle, no local field effects) density-density
     E(ev)        X           Y           Z
    0.000000    1.996225    2.025780    2.125517
```

On the 5×3×2 mesh VASP's real part begins with the static tensor:

```
  frequency dependent      REAL DIELECTRIC FUNCTION (independent particle, no local field effects) density-density
     E(ev)        X           Y           Z
    0.000000    1.996459    2.023131    2.127979
```

| Mesh | Distinct points | Bands | Complete to (eV) | Least direct gap (eV) | ε₁(0) along x | Along y | Along z | Mean |
| --- | --- | --- | --- | --- | --- | --- | --- | --- |
| 4×2×1 | 6 | 320 | 27.04 | 2.846 | 1.996 | 2.026 | 2.125 | 2.049 |
| 5×3×2 | 16 | 320 | 26.83 | 2.846 | 1.996 | 2.023 | 2.128 | 2.049 |

A run is complete up to its top band's lowest level, measured from the valence top. VASP rounds the number of bands up to suit its processors, so two meshes can have unlike numbers. The finer mesh is the one used from here on. As a check, the static limit was also summed directly from the dipoles at the mesh's points, as ε = 1 + (8π e²/V) Σ w r²/ΔE, where r² is the squared dipole as a mean over x, y and z, with e² = 14.400 eV Å, V = 556.81 Å³ and w each point's weight with its spins. That gives 2.049, against 2.049 from VASP. Up to 24 eV, where both runs are complete, this sum is 1.939 on the coarser mesh and 1.939 on the finer. The table shows how this sum and the oscillator strengths build up with the transitions' energy.

| Up to (eV) | ε₁(0) so far | Electrons' worth of strength |
| --- | --- | --- |
| 3 | 1.001 | 0.00 |
| 4 | 1.032 | 0.17 |
| 5 | 1.140 | 1.01 |
| 6 | 1.143 | 1.05 |
| 7 | 1.168 | 1.49 |
| 8 | 1.251 | 3.39 |
| 9 | 1.307 | 4.96 |
| 10 | 1.360 | 6.92 |
| 12 | 1.513 | 14.21 |
| 14 | 1.612 | 20.96 |
| 16 | 1.706 | 29.51 |
| 18 | 1.779 | 38.03 |
| 20 | 1.846 | 47.83 |
| 22 | 1.900 | 57.39 |
| 24 | 1.939 | 65.68 |
| 26 | 1.973 | 74.27 |
| 28 | 1.997 | 81.27 |
| 30 | 2.013 | 86.62 |
| all | 2.049 | 111.59 |

A complete set of bands would give about the cell's 308 electrons, so 196 are missing, all in transitions above 26.83 eV. One electron's strength at the energy ΔE adds (4π e² ħ²/mV)/ΔE² = 2.48 eV²/ΔE² to the static permittivity. So the permittivity here is too low, by at most 196 × 2.48/26.83² = 0.68, and by less as far as those transitions lie higher.

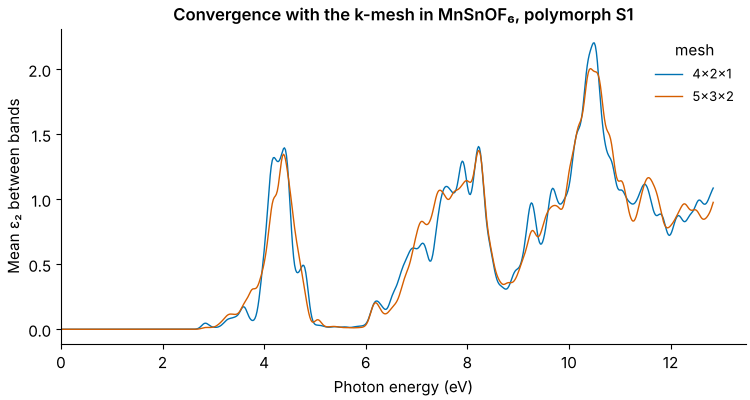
The mean ε₂ of transitions between bands on each k-mesh, as calculated, with no shift and no further smoothing.

#### The gap

The band edges were sought on the finer mesh and in a further run at the held density, at Γ and at the points where the band edges lay without a U. These are VASP's levels in eV round the gap, where the edges and the least direct gap lie.

```
 spin component 2
 k-point     9 :       0.0000    0.0000    0.5000
  band No.  band energies     occupation
    153      -0.0585      1.00000
    154       0.1494      1.00000
    155       3.1337      0.00000
    156       3.2169      0.00000
 spin component 1
 k-point     1 :       0.0000    0.0000    0.0000
  band No.  band energies     occupation
    153      -0.0523      1.00000
    154       0.0587      1.00000
    155       2.9066      0.00000
    156       3.2264      0.00000
 spin component 2
 k-point     1 :       0.0000    0.0000    0.0000
  band No.  band energies     occupation
    153      -0.0521      1.00000
    154       0.0606      1.00000
    155       2.9066      0.00000
    156       3.2169      0.00000
```

So r²SCAN+rVV10+U has the valence top at (0, 0, 0.5), spin 2 and the conduction bottom at Γ, spin 1, and its gap is 2.9066 − 0.1494 = 2.757 eV. The least direct gap is 2.846 eV, at Γ, spin 2.

A semilocal functional tends to make gaps too narrow, so the levels were calculated again in the hybrid HSE06, with no U. A gap needs fewer k-points than a spectrum does. It was run at 500 eV on a 3×2×1 mesh, with the points where the band edges lay without a U added at no weight where the mesh lacks them. r²SCAN+U was run first with the same settings and no rVV10, to give the starting orbitals and a gap to compare with.

```
 spin component 1
 k-point     1 :       0.0000    0.0000    0.0000
  band No.  band energies     occupation
    153      -0.0535      1.00000
    154       0.0536      1.00000
    155       2.9517      0.00000
    156       3.2316      0.00000
 k-point     2 :       0.3333    0.0000    0.0000
  band No.  band energies     occupation
    153      -0.0858      1.00000
    154       0.0116      1.00000
    155       3.1787      0.00000
    156       3.2407      0.00000
 k-point     3 :       0.0000    0.5000    0.0000
  band No.  band energies     occupation
    153      -0.0735      1.00000
    154       0.0534      1.00000
    155       3.2314      0.00000
    156       3.2329      0.00000
 k-point     4 :       0.3333    0.5000    0.0000
  band No.  band energies     occupation
    153      -0.0694      1.00000
    154       0.0104      1.00000
    155       3.1789      0.00000
    156       3.2381      0.00000
 k-point     5 :       0.2500    0.0000    0.5000
  band No.  band energies     occupation
    153      -0.0727      1.00000
    154       0.0388      1.00000
    155       3.1933      0.00000
    156       3.2388      0.00000
 spin component 2
 k-point     1 :       0.0000    0.0000    0.0000
  band No.  band energies     occupation
    153      -0.0529      1.00000
    154       0.0556      1.00000
    155       2.9517      0.00000
    156       3.2217      0.00000
 k-point     2 :       0.3333    0.0000    0.0000
  band No.  band energies     occupation
    153      -0.0824      1.00000
    154       0.0122      1.00000
    155       3.1703      0.00000
    156       3.2347      0.00000
 k-point     3 :       0.0000    0.5000    0.0000
  band No.  band energies     occupation
    153      -0.0715      1.00000
    154       0.0554      1.00000
    155       3.2216      0.00000
    156       3.2264      0.00000
 k-point     4 :       0.3333    0.5000    0.0000
  band No.  band energies     occupation
    153      -0.0671      1.00000
    154       0.0112      1.00000
    155       3.1705      0.00000
    156       3.2321      0.00000
 k-point     5 :       0.2500    0.0000    0.5000
  band No.  band energies     occupation
    153      -0.0719      1.00000
    154       0.0394      1.00000
    155       3.1848      0.00000
    156       3.2326      0.00000
```

Its gap is 2.9517 − 0.0556 = 2.896 eV, and its least direct gap among these few points 2.896 eV. The hybrid then took these settings and cycles.

```
ENCUT = 500
NBANDS = 176
ISPIN = 2
GGA = PE
LHFCALC = True
HFSCREEN = 0.20787
PRECFOCK = Fast
```

```
       N       E                     dE             d eps       ncg     rms          rms(c)
DAV:   1    -0.267809567529E+03   -0.26781E+03   -0.31911E+00  5632   0.149E+01    0.795E-01
DAV:   2    -0.267863965104E+03   -0.54398E-01   -0.38402E-01  7008   0.473E+00    0.743E-01
DAV:   3    -0.267867187793E+03   -0.32227E-02   -0.24737E-02  6864   0.143E+00    0.535E-01
DAV:   4    -0.267867232365E+03   -0.44572E-04   -0.22106E-03  3904   0.647E-01    0.398E-01
DAV:   5    -0.267867177179E+03    0.55187E-04   -0.70698E-04  2560   0.413E-01    0.294E-01
DAV:   6    -0.267867181523E+03   -0.43446E-05   -0.61871E-04  2864   0.350E-01    0.220E-01
DAV:   7    -0.267867199643E+03   -0.18120E-04   -0.36836E-04  2432   0.306E-01
   1 F= -.26786720E+03 E0= -.26786720E+03  d E =-.622797E-18  mag=     0.0000
```

These are its levels at every point that was run.

```
 spin component 1
 k-point     1 :       0.0000    0.0000    0.0000
  band No.  band energies     occupation
    153      -0.9618      1.00000
    154      -0.8617      1.00000
    155       3.2516      0.00000
    156       4.0446      0.00000
 k-point     2 :       0.3333    0.0000    0.0000
  band No.  band energies     occupation
    153      -1.0241      1.00000
    154      -0.8883      1.00000
    155       3.9127      0.00000
    156       3.9848      0.00000
 k-point     3 :       0.0000    0.5000    0.0000
  band No.  band energies     occupation
    153      -0.9622      1.00000
    154      -0.8619      1.00000
    155       3.9930      0.00000
    156       4.0324      0.00000
 k-point     4 :       0.3333    0.5000    0.0000
  band No.  band energies     occupation
    153      -1.0218      1.00000
    154      -0.9059      1.00000
    155       3.9799      0.00000
    156       4.0477      0.00000
 k-point     5 :       0.2500    0.0000    0.5000
  band No.  band energies     occupation
    153      -0.9739      1.00000
    154      -0.8677      1.00000
    155       3.7871      0.00000
    156       4.0066      0.00000
 spin component 2
 k-point     1 :       0.0000    0.0000    0.0000
  band No.  band energies     occupation
    153      -0.9652      1.00000
    154      -0.8599      1.00000
    155       3.2517      0.00000
    156       4.0348      0.00000
 k-point     2 :       0.3333    0.0000    0.0000
  band No.  band energies     occupation
    153      -1.0231      1.00000
    154      -0.8881      1.00000
    155       3.9118      0.00000
    156       3.9774      0.00000
 k-point     3 :       0.0000    0.5000    0.0000
  band No.  band energies     occupation
    153      -0.9656      1.00000
    154      -0.8601      1.00000
    155       3.9898      0.00000
    156       4.0323      0.00000
 k-point     4 :       0.3333    0.5000    0.0000
  band No.  band energies     occupation
    153      -1.0210      1.00000
    154      -0.9054      1.00000
    155       3.9720      0.00000
    156       4.0420      0.00000
 k-point     5 :       0.2500    0.0000    0.5000
  band No.  band energies     occupation
    153      -0.9738      1.00000
    154      -0.8672      1.00000
    155       3.7870      0.00000
    156       3.9979      0.00000
```

The valence top lies at Γ in spin 2 and the conduction bottom at Γ in spin 1, so the gap is 3.2516 − (-0.8599) = 4.111 eV. Among these points the least direct gap is 4.112 eV, at Γ. At the same settings the hybrid thus changes the gap by +1.215 eV. Those settings, with no rVV10, a lower cutoff and fewer points, take the gap from r²SCAN+rVV10+U's 2.757 to 2.896 eV, which no error bar here covers. Against the gap of the spectrum's own bands, HSE06's lies 4.1115 − 2.7572 = 1.3543 eV higher. Moving all their empty levels up by that puts their least direct gap at 2.846 + 1.354 = 4.20 eV.

These are the gaps within each spin, from the levels of those two runs.

| Spin | r²SCAN+U (eV) | HSE06 (eV) | Change |
| --- | --- | --- | --- |
| 1 | 2.898 | 4.113 | +1.215 |
| 2 | 2.896 | 4.112 | +1.216 |

For an error bar both were run again on a 2×1×1 mesh. First r²SCAN+U, then HSE06:

```
 spin component 2
 k-point     1 :       0.0000    0.0000    0.0000
  band No.  band energies     occupation
    153      -0.0592      1.00000
    154       0.0310      1.00000
    155       2.9543      0.00000
    156       3.2207      0.00000
```

```
 spin component 2
 k-point     1 :       0.0000    0.0000    0.0000
  band No.  band energies     occupation
    153      -0.9714      1.00000
    154      -0.8816      1.00000
    155       3.2548      0.00000
    156       4.0324      0.00000
 spin component 1
 k-point     1 :       0.0000    0.0000    0.0000
  band No.  band energies     occupation
    153      -0.9711      1.00000
    154      -0.8835      1.00000
    155       3.2547      0.00000
    156       4.0421      0.00000
```

Here the gaps are 2.9543 − 0.0310 = 2.923 eV and 3.2547 − (-0.8816) = 4.136 eV, so the hybrid's change is +1.213 eV. HSE06's gaps on the two meshes differ by |4.1115 − 4.1363| = 0.0248 eV.

Spin–orbit coupling was left out, since without a U no p, d or f shell of arsenic or a heavier element makes up 5% of either band edge.

#### Which transitions are allowed

A transition's oscillator strength along an axis is f = ΔE |r|² / (ħ²/2m), with r the dipole between its two states, read from VASP's file WAVEDER. It is added up over degenerate levels, for one spin. ħ²/2m is 3.810 eV Å². Here and below, physical constants are CODATA's. V1 is the highest filled band and C1 the lowest empty one. Here a transition counts as allowed if f reaches 0.05 along some axis, as forbidden if it stays under 0.001, and as weak in between. These are the lowest at the points of the further run, among those from at most the 11 highest filled bands to at most the 7 lowest empty ones, with r²SCAN+rVV10+U's own energies.

At Γ:

| ΔE (eV) | Spin | From | To | r² along x, y, z (Å²) | f along x | f along y | f along z | Kind |
| --- | --- | --- | --- | --- | --- | --- | --- | --- |
| 2.846 | 2 | V1 (Mn d 74% and F p 20%) | C1 (Sn s 44%, F p 23% and F s 19%) | 0.0941, 0.0000, 0.0000 | 0.0703 | 0.0000 | 0.0000 | allowed |
| 2.848 | 1 | V1 (Mn d 74% and F p 20%) | C1 (Sn s 44%, F p 23% and F s 19%) | 0.0945, 0.0000, 0.0000 | 0.0706 | 0.0000 | 0.0000 | allowed |
| 2.959 | 1 | V2 (Mn d 49%, O p 35% and F p 12%) | C1 (Sn s 44%, F p 23% and F s 19%) | 0.0000, 0.0000, 0.0063 | 0.0000 | 0.0000 | 0.0049 | weak |
| 2.959 | 2 | V2 (Mn d 48%, O p 36% and F p 11%) | C1 (Sn s 44%, F p 23% and F s 19%) | 0.0000, 0.0000, 0.0060 | 0.0000 | 0.0000 | 0.0046 | weak |
| 2.976 | 1 | V3 (Mn d 73% and F p 17%) | C1 (Sn s 44%, F p 23% and F s 19%) | 0.0093, 0.0000, 0.0000 | 0.0073 | 0.0000 | 0.0000 | weak |
| 2.978 | 2 | V3 (Mn d 71% and F p 16%) | C1 (Sn s 44%, F p 23% and F s 19%) | 0.0078, 0.0000, 0.0000 | 0.0061 | 0.0000 | 0.0000 | weak |
| 3.027 | 2 | V4 (O p 81% and Mn d 13%) | C1 (Sn s 44%, F p 23% and F s 19%) | 0.0091, 0.0000, 0.0000 | 0.0072 | 0.0000 | 0.0000 | weak |
| 3.034 | 1 | V4 (O p 84% and Mn d 11%) | C1 (Sn s 44%, F p 23% and F s 19%) | 0.0083, 0.0000, 0.0000 | 0.0066 | 0.0000 | 0.0000 | weak |
| 3.040 | 2 | V5 (O p 53% and Mn d 36%) | C1 (Sn s 44%, F p 23% and F s 19%) | 0.0000, 0.0000, 0.0039 | 0.0000 | 0.0000 | 0.0031 | weak |
| 3.045 | 1 | V5 (O p 55% and Mn d 35%) | C1 (Sn s 44%, F p 23% and F s 19%) | 0.0000, 0.0000, 0.0038 | 0.0000 | 0.0000 | 0.0031 | weak |
| 3.156 | 2 | V1 (Mn d 74% and F p 20%) | C2 (O p 96%) | 0.0000, 0.0006, 0.0000 | 0.0000 | 0.0005 | 0.0000 | forbidden |
| 3.168 | 1 | V1 (Mn d 74% and F p 20%) | C2 (O p 96%) | 0.0000, 0.0006, 0.0000 | 0.0000 | 0.0005 | 0.0000 | forbidden |

At (0.25, 0, 0.5):

| ΔE (eV) | Spin | From | To | r² along x, y, z (Å²) | f along x | f along y | f along z | Kind |
| --- | --- | --- | --- | --- | --- | --- | --- | --- |
| 3.134 | 2 | V1 (Mn d 68% and F p 18%) | C1 (O p 95%) | 0.0025, 0.0000, 0.0004 | 0.0021 | 0.0000 | 0.0003 | weak |
| 3.143 | 1 | V1 (Mn d 68% and F p 18%) | C1 (O p 95%) | 0.0027, 0.0000, 0.0005 | 0.0023 | 0.0000 | 0.0004 | weak |
| 3.181 | 2 | V1 (Mn d 68% and F p 18%) | C2 (O p 96%) | 0.0012, 0.0006, 0.0001 | 0.0010 | 0.0005 | 0.0001 | weak |
| 3.188 | 1 | V1 (Mn d 68% and F p 18%) | C2 (O p 96%) | 0.0013, 0.0006, 0.0001 | 0.0011 | 0.0005 | 0.0001 | weak |
| 3.246 | 2 | V2 (Mn d 68%, F p 15% and O p 12%) | C1 (O p 95%) | 0.0000, 0.0015, 0.0018 | 0.0000 | 0.0013 | 0.0015 | weak |
| 3.255 | 1 | V2 (Mn d 69%, F p 15% and O p 11%) | C1 (O p 95%) | 0.0000, 0.0014, 0.0022 | 0.0000 | 0.0012 | 0.0019 | weak |
| 3.293 | 2 | V2 (Mn d 68%, F p 15% and O p 12%) | C2 (O p 96%) | 0.0005, 0.0002, 0.0005 | 0.0005 | 0.0002 | 0.0004 | forbidden |
| 3.293 | 2 | V3 (O p 81% and Mn d 14%) | C1 (O p 95%) | 0.0003, 0.0003, 0.0000 | 0.0002 | 0.0002 | 0.0000 | forbidden |
| 3.300 | 1 | V2 (Mn d 69%, F p 15% and O p 11%) | C2 (O p 96%) | 0.0005, 0.0002, 0.0005 | 0.0004 | 0.0002 | 0.0004 | forbidden |
| 3.306 | 1 | V3 (O p 81% and Mn d 14%) | C1 (O p 95%) | 0.0003, 0.0002, 0.0000 | 0.0003 | 0.0002 | 0.0000 | forbidden |
| 3.317 | 2 | V4 (O p 84% and Mn d 11%) | C1 (O p 95%) | 0.0000, 0.0001, 0.0003 | 0.0000 | 0.0001 | 0.0003 | forbidden |
| 3.331 | 1 | V4 (O p 86%) | C1 (O p 95%) | 0.0000, 0.0001, 0.0003 | 0.0000 | 0.0001 | 0.0003 | forbidden |

The lowest transition, at Γ, goes from Mn d 74% and F p 20% to Sn s 44%, F p 23% and F s 19%. It is allowed, with f = 0.070 along x.

#### The spectrum

These are rows of VASP's imaginary part, every 0.1 eV and then every 0.5, on the 5×3×2 mesh, from just under the gap, before any shift.

```
  frequency dependent IMAGINARY DIELECTRIC FUNCTION (independent particle, no local field effects) density-density
     E(ev)      X         Y         Z
    2.600000    0.000082    0.000000    0.000000
    2.700000    0.004192    0.000000    0.000003
    2.800000    0.029878    0.000001    0.000195
    2.900000    0.040555    0.000054    0.001993
    3.000000    0.043038    0.001527    0.007344
    3.100000    0.073980    0.011760    0.026998
    3.200000    0.129987    0.029195    0.067613
    3.300000    0.179147    0.057593    0.103958
    3.400000    0.148589    0.073543    0.129508
    3.500000    0.145773    0.106035    0.133047
    3.600000    0.226627    0.178041    0.182258
    3.700000    0.285684    0.272875    0.221391
    3.800000    0.247243    0.476146    0.209164
    3.900000    0.343902    0.485130    0.247365
    4.000000    0.677770    0.529862    0.307407
    4.100000    0.752750    1.153148    0.421429
    4.200000    0.631536    1.787728    0.670446
    4.300000    0.932993    1.735465    0.869459
    4.400000    0.907617    2.123021    0.955413
    4.500000    0.819068    1.540816    0.937599
    4.600000    0.866154    0.644048    0.825804
    4.700000    0.730341    0.197825    0.693227
    4.800000    0.320337    0.046066    0.537608
    4.900000    0.099985    0.009840    0.170568
    5.000000    0.087720    0.012720    0.081001
    5.100000    0.094142    0.015695    0.082389
    5.200000    0.030344    0.007116    0.033508
    5.300000    0.024907    0.005985    0.028699
    5.400000    0.029516    0.006905    0.026410
    5.500000    0.015977    0.004400    0.027156
    5.600000    0.013532    0.002872    0.022213
    5.700000    0.016759    0.002781    0.016288
    5.800000    0.019596    0.005277    0.009542
    5.900000    0.018959    0.010856    0.011497
    6.000000    0.021566    0.018306    0.054541
    6.100000    0.037699    0.032311    0.316067
    6.200000    0.043708    0.056255    0.513975
    6.300000    0.060205    0.057843    0.327190
    6.400000    0.075060    0.036096    0.245057
    6.500000    0.113995    0.042995    0.316097
    6.600000    0.194860    0.090170    0.343039
    6.700000    0.277823    0.250633    0.398754
    6.800000    0.385581    0.260494    0.647749
    6.900000    0.442747    0.432793    0.809137
    7.000000    0.531716    0.608836    1.035818
    7.100000    0.702891    0.712187    1.088638
    7.200000    0.746225    0.646883    1.012843
    7.300000    0.763337    0.631415    1.228182
    7.400000    0.891685    0.755721    1.482783
    7.500000    0.977784    0.761169    1.464927
    7.600000    0.874948    0.910911    1.225081
    7.700000    0.731464    1.023398    1.342197
    7.800000    0.792531    0.869135    1.539383
    7.900000    0.888254    0.852708    1.600501
    8.000000    0.927968    0.843857    1.657908
    8.100000    0.893711    0.685719    1.891015
    8.200000    0.754793    0.599009    2.730380
    8.300000    0.560556    0.562582    2.474519
    8.400000    0.464268    0.513280    1.345262
    8.500000    0.391934    0.416652    0.845551
    8.600000    0.313003    0.324189    0.564852
    8.700000    0.227945    0.265705    0.544076
    8.800000    0.245246    0.256400    0.576128
    8.900000    0.382707    0.260630    0.446804
    9.000000    0.510407    0.308294    0.485743
    9.100000    0.577856    0.428998    0.634831
    9.200000    0.664472    0.618702    0.756620
    9.300000    0.676281    0.694826    0.892591
    9.400000    0.606995    0.712232    0.832518
    9.500000    0.694423    0.906245    0.849633
    9.600000    0.831408    1.000864    0.901210
    9.700000    1.045124    0.939336    0.863112
    9.800000    1.207271    0.774432    0.836835
    9.900000    1.123293    0.831870    0.921210
   10.000000    1.290343    1.095106    1.223834
   10.100000    1.416701    1.281517    1.521393
   10.200000    1.631260    1.128937    2.003143
   10.300000    1.831671    1.336167    2.066961
   10.400000    2.041476    1.734841    2.171658
   10.500000    1.822220    2.209358    1.929582
   10.600000    1.747413    2.340500    1.662742
   10.700000    1.635258    1.751299    1.460315
   10.800000    1.533440    1.610653    1.328670
   10.900000    1.143828    1.380571    1.261515
   11.000000    1.011175    1.321122    1.105302
   11.100000    0.949898    1.177377    1.060072
   11.200000    0.832863    0.889888    0.909542
   11.300000    0.914852    0.830400    0.790098
   11.400000    1.081575    0.996769    0.876286
   11.500000    1.156829    1.253282    0.983923
   11.600000    1.185248    1.299464    0.994636
   11.700000    1.096877    1.212469    0.941558
   11.800000    0.959343    1.040183    0.782078
   11.900000    0.754746    0.840397    0.774741
   12.000000    0.753077    0.795460    0.842325
   12.100000    0.850842    0.859260    0.863709
   12.200000    0.890111    0.947954    0.955992
   12.300000    0.943399    0.929674    0.999896
   12.400000    0.955785    0.797017    1.003570
   12.500000    0.928106    0.836263    0.989008
   12.600000    0.906183    0.812149    0.866135
   12.700000    0.913236    0.772512    0.889792
   12.800000    0.926273    0.853866    0.996155
   13.000000    1.017275    0.987808    1.173538
   13.500000    1.059785    1.055521    1.163833
   14.000000    1.040168    1.066978    1.217396
   14.500000    0.992328    1.132805    1.016106
   15.000000    0.995659    0.909282    1.106277
   15.500000    2.195555    2.160474    1.124194
   16.000000    0.944573    0.884084    1.125320
   16.500000    0.916147    0.909429    1.112912
   17.000000    0.856256    0.885010    1.118424
   17.500000    1.049219    0.882123    1.058251
   18.000000    1.057621    0.963135    1.023205
   18.500000    0.952005    1.034026    1.094691
   19.000000    1.005235    0.972312    1.051813
   19.500000    0.857190    0.900768    1.052102
   20.000000    1.010919    0.935620    1.102626
   20.500000    0.884601    0.912549    1.170010
   21.000000    0.867436    0.954421    0.935957
   21.500000    0.739691    0.794423    0.740793
   22.000000    0.656578    0.744907    0.746216
   22.500000    0.650975    0.729532    0.626670
   23.000000    0.701073    0.655304    0.691593
   23.500000    0.713020    0.785105    0.660110
```

Every transition under 30 eV was moved up by the 1.354 eV that brings the gap to HSE06's, with its dipole kept, and ε₁ was found again. That takes the mean static permittivity from 2.05 to 1.93, with principal values from 1.88 to 2.00.

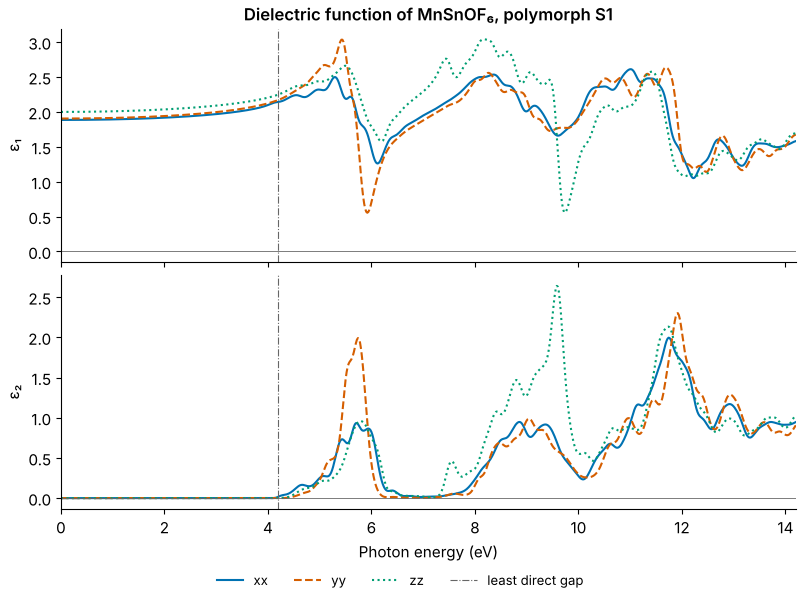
The real (top) and imaginary (bottom) diagonal parts of the dielectric tensor from independent transitions in r²SCAN+rVV10+U, moved up by 1.35 eV to HSE06's gap, smoothed by 0.05 eV.

The table gives the tensor that results, in the axes above, each value as a mean over 0.02 eV. The complex index is n + ik = √ε, the absorption coefficient is α = 4πk/λ, and the reflectance face on is |(√ε − 1)/(√ε + 1)|². In the table n, k and α are those of the mean of the tensor's diagonal, and R is the mean over its three principal polarisations.

| Energy (eV) | ε₁ xx | ε₁ yy | ε₁ zz | ε₁ xz | ε₁ yz | ε₂ xx | ε₂ yy | ε₂ zz | ε₂ xz | ε₂ yz | n | k | α (1/µm) | R (%) |
| --- | --- | --- | --- | --- | --- | --- | --- | --- | --- | --- | --- | --- | --- | --- |
| 0.0 | 1.88 | 1.90 | 2.00 | 0.00 | 0.00 | 0.00 | 0.00 | 0.00 | 0.00 | 0.00 | 1.389 | 0.000 | 0.00 | 2.7 |
| 0.5 | 1.89 | 1.91 | 2.00 | 0.00 | 0.00 | 0.00 | 0.00 | 0.00 | 0.00 | 0.00 | 1.390 | 0.000 | 0.00 | 2.7 |
| 1.0 | 1.89 | 1.91 | 2.01 | 0.00 | 0.00 | 0.00 | 0.00 | 0.00 | 0.00 | 0.00 | 1.392 | 0.000 | 0.00 | 2.7 |
| 1.5 | 1.90 | 1.92 | 2.02 | 0.00 | 0.00 | 0.00 | 0.00 | 0.00 | 0.00 | 0.00 | 1.396 | 0.000 | 0.00 | 2.7 |
| 2.0 | 1.92 | 1.94 | 2.04 | 0.00 | 0.00 | 0.00 | 0.00 | 0.00 | 0.00 | 0.00 | 1.402 | 0.000 | 0.00 | 2.8 |
| 2.5 | 1.94 | 1.96 | 2.06 | 0.00 | 0.00 | 0.00 | 0.00 | 0.00 | 0.00 | 0.00 | 1.410 | 0.000 | 0.00 | 2.9 |
| 3.0 | 1.97 | 2.00 | 2.09 | 0.00 | 0.00 | 0.00 | 0.00 | 0.00 | 0.00 | 0.00 | 1.421 | 0.000 | 0.00 | 3.0 |
| 3.3 | 1.99 | 2.02 | 2.11 | 0.00 | 0.00 | 0.00 | 0.00 | 0.00 | 0.00 | 0.00 | 1.430 | 0.000 | 0.00 | 3.1 |
| 3.4 | 2.00 | 2.03 | 2.12 | 0.00 | 0.00 | 0.00 | 0.00 | 0.00 | 0.00 | 0.00 | 1.433 | 0.000 | 0.00 | 3.2 |
| 3.5 | 2.01 | 2.05 | 2.13 | 0.00 | 0.00 | 0.00 | 0.00 | 0.00 | 0.00 | 0.00 | 1.437 | 0.000 | 0.00 | 3.2 |
| 3.6 | 2.02 | 2.06 | 2.15 | 0.00 | 0.00 | 0.00 | 0.00 | 0.00 | 0.00 | 0.00 | 1.441 | 0.000 | 0.00 | 3.3 |
| 3.7 | 2.04 | 2.07 | 2.16 | 0.00 | 0.00 | 0.00 | 0.00 | 0.00 | 0.00 | 0.00 | 1.445 | 0.000 | 0.00 | 3.3 |
| 3.8 | 2.05 | 2.09 | 2.17 | 0.00 | 0.00 | 0.00 | 0.00 | 0.00 | 0.00 | 0.00 | 1.450 | 0.000 | 0.00 | 3.4 |
| 3.9 | 2.07 | 2.10 | 2.19 | 0.00 | 0.00 | 0.00 | 0.00 | 0.00 | 0.00 | 0.00 | 1.456 | 0.000 | 0.00 | 3.5 |
| 4.0 | 2.10 | 2.12 | 2.20 | 0.00 | 0.00 | 0.00 | 0.00 | 0.00 | 0.00 | 0.00 | 1.463 | 0.000 | 0.00 | 3.5 |
| 4.1 | 2.13 | 2.14 | 2.22 | 0.00 | 0.00 | 0.00 | 0.00 | 0.00 | 0.00 | 0.00 | 1.472 | 0.000 | 0.00 | 3.6 |
| 4.2 | 2.14 | 2.17 | 2.25 | 0.00 | 0.00 | 0.00 | 0.00 | 0.00 | 0.00 | 0.00 | 1.479 | 0.000 | 0.00 | 3.7 |
| 4.3 | 2.16 | 2.20 | 2.28 | 0.00 | 0.00 | 0.04 | 0.00 | 0.00 | 0.00 | 0.00 | 1.488 | 0.005 | 0.20 | 3.8 |
| 4.4 | 2.20 | 2.24 | 2.32 | 0.00 | 0.00 | 0.05 | 0.00 | 0.01 | 0.00 | 0.00 | 1.501 | 0.008 | 0.35 | 4.0 |
| 4.5 | 2.24 | 2.29 | 2.36 | 0.00 | 0.00 | 0.10 | 0.02 | 0.04 | 0.00 | 0.00 | 1.515 | 0.018 | 0.80 | 4.2 |
| 4.6 | 2.24 | 2.34 | 2.38 | 0.00 | 0.00 | 0.16 | 0.04 | 0.09 | 0.00 | 0.00 | 1.523 | 0.032 | 1.48 | 4.3 |
| 4.7 | 2.20 | 2.38 | 2.38 | 0.00 | 0.00 | 0.16 | 0.07 | 0.12 | 0.00 | 0.00 | 1.523 | 0.038 | 1.83 | 4.3 |
| 4.8 | 2.24 | 2.44 | 2.39 | 0.01 | 0.00 | 0.14 | 0.08 | 0.13 | -0.01 | 0.00 | 1.535 | 0.038 | 1.83 | 4.5 |
| 4.9 | 2.31 | 2.53 | 2.43 | 0.01 | 0.00 | 0.17 | 0.14 | 0.15 | 0.01 | 0.00 | 1.558 | 0.050 | 2.47 | 4.8 |
| 5.0 | 2.33 | 2.61 | 2.44 | -0.02 | 0.00 | 0.26 | 0.21 | 0.21 | 0.01 | 0.00 | 1.570 | 0.071 | 3.62 | 5.0 |
| 5.1 | 2.30 | 2.70 | 2.43 | -0.01 | 0.00 | 0.28 | 0.39 | 0.22 | -0.02 | 0.00 | 1.576 | 0.095 | 4.89 | 5.1 |
| 5.2 | 2.40 | 2.63 | 2.49 | 0.02 | 0.00 | 0.26 | 0.48 | 0.21 | -0.01 | 0.00 | 1.586 | 0.100 | 5.28 | 5.3 |
| 5.3 | 2.54 | 2.73 | 2.55 | 0.00 | 0.00 | 0.49 | 0.49 | 0.28 | 0.01 | 0.00 | 1.619 | 0.129 | 6.95 | 5.8 |
| 5.4 | 2.36 | 3.07 | 2.62 | -0.01 | 0.00 | 0.76 | 0.74 | 0.35 | -0.01 | 0.00 | 1.648 | 0.187 | 10.24 | 6.5 |
| 5.5 | 2.14 | 2.94 | 2.68 | 0.02 | 0.00 | 0.68 | 1.58 | 0.53 | 0.00 | 0.00 | 1.633 | 0.285 | 15.90 | 7.0 |
| 5.6 | 2.27 | 2.25 | 2.60 | -0.02 | 0.00 | 0.71 | 1.67 | 0.75 | 0.01 | 0.00 | 1.577 | 0.332 | 18.82 | 6.9 |
| 5.7 | 2.02 | 2.02 | 2.42 | 0.00 | 0.00 | 1.01 | 1.98 | 0.92 | -0.03 | 0.00 | 1.528 | 0.426 | 24.61 | 7.3 |
| 5.8 | 1.80 | 1.01 | 2.16 | 0.03 | 0.00 | 0.82 | 1.96 | 0.97 | -0.01 | 0.00 | 1.366 | 0.458 | 26.91 | 7.1 |
| 5.9 | 1.75 | 0.47 | 1.92 | 0.02 | 0.00 | 0.86 | 1.10 | 0.91 | 0.03 | 0.00 | 1.237 | 0.386 | 23.08 | 6.0 |
| 6.0 | 1.47 | 0.69 | 1.78 | -0.03 | 0.00 | 0.87 | 0.37 | 0.74 | 0.01 | 0.00 | 1.181 | 0.280 | 17.03 | 3.0 |
| 6.1 | 1.21 | 1.03 | 1.68 | 0.01 | 0.00 | 0.53 | 0.11 | 0.65 | -0.02 | 0.00 | 1.158 | 0.186 | 11.49 | 1.5 |
| 6.2 | 1.34 | 1.28 | 1.53 | 0.01 | 0.00 | 0.18 | 0.02 | 0.37 | 0.01 | 0.00 | 1.179 | 0.081 | 5.11 | 0.9 |
| 6.3 | 1.55 | 1.45 | 1.73 | -0.01 | 0.00 | 0.07 | 0.01 | 0.09 | 0.00 | 0.00 | 1.255 | 0.023 | 1.47 | 1.3 |
| 6.4 | 1.65 | 1.55 | 1.89 | 0.00 | 0.00 | 0.11 | 0.02 | 0.09 | 0.00 | 0.00 | 1.303 | 0.028 | 1.81 | 1.8 |
| 6.5 | 1.67 | 1.62 | 1.95 | 0.00 | 0.00 | 0.06 | 0.01 | 0.05 | 0.00 | 0.00 | 1.321 | 0.016 | 1.03 | 1.9 |
| 6.6 | 1.76 | 1.69 | 2.04 | 0.00 | 0.00 | 0.02 | 0.01 | 0.03 | 0.00 | 0.00 | 1.352 | 0.007 | 0.47 | 2.3 |
| 6.7 | 1.82 | 1.74 | 2.11 | 0.00 | 0.00 | 0.03 | 0.01 | 0.03 | 0.00 | 0.00 | 1.375 | 0.008 | 0.53 | 2.5 |
| 6.8 | 1.85 | 1.79 | 2.17 | 0.00 | 0.00 | 0.02 | 0.01 | 0.03 | 0.00 | 0.00 | 1.392 | 0.007 | 0.47 | 2.7 |
| 6.9 | 1.90 | 1.83 | 2.23 | 0.00 | 0.00 | 0.01 | 0.00 | 0.02 | 0.00 | 0.00 | 1.410 | 0.005 | 0.34 | 2.9 |
| 7.0 | 1.95 | 1.88 | 2.29 | 0.00 | 0.00 | 0.02 | 0.00 | 0.02 | 0.00 | 0.00 | 1.428 | 0.004 | 0.32 | 3.1 |
| 7.1 | 1.99 | 1.92 | 2.36 | 0.00 | 0.00 | 0.02 | 0.00 | 0.01 | 0.00 | 0.00 | 1.446 | 0.004 | 0.28 | 3.3 |
| 7.2 | 2.03 | 1.97 | 2.45 | 0.00 | 0.00 | 0.02 | 0.01 | 0.01 | 0.00 | 0.00 | 1.465 | 0.004 | 0.31 | 3.6 |
| 7.3 | 2.07 | 2.01 | 2.58 | 0.00 | 0.00 | 0.02 | 0.01 | 0.02 | 0.00 | 0.00 | 1.489 | 0.006 | 0.43 | 3.9 |
| 7.4 | 2.12 | 2.05 | 2.77 | 0.00 | 0.00 | 0.03 | 0.02 | 0.14 | 0.00 | 0.00 | 1.522 | 0.021 | 1.60 | 4.3 |
| 7.5 | 2.16 | 2.10 | 2.74 | 0.00 | 0.00 | 0.04 | 0.04 | 0.46 | 0.00 | 0.00 | 1.528 | 0.060 | 4.52 | 4.5 |
| 7.6 | 2.21 | 2.12 | 2.48 | 0.00 | 0.00 | 0.05 | 0.06 | 0.44 | 0.00 | 0.00 | 1.508 | 0.061 | 4.72 | 4.2 |
| 7.7 | 2.27 | 2.15 | 2.52 | 0.00 | 0.00 | 0.07 | 0.04 | 0.26 | 0.00 | 0.00 | 1.522 | 0.041 | 3.20 | 4.3 |
| 7.8 | 2.34 | 2.23 | 2.68 | 0.00 | 0.00 | 0.09 | 0.04 | 0.27 | 0.00 | 0.00 | 1.555 | 0.043 | 3.37 | 4.8 |
| 7.9 | 2.42 | 2.33 | 2.75 | 0.00 | 0.00 | 0.15 | 0.05 | 0.34 | 0.00 | 0.00 | 1.582 | 0.057 | 4.53 | 5.1 |
| 8.0 | 2.47 | 2.46 | 2.86 | 0.00 | 0.00 | 0.23 | 0.15 | 0.35 | 0.00 | 0.00 | 1.613 | 0.076 | 6.14 | 5.6 |
| 8.1 | 2.51 | 2.44 | 3.04 | 0.00 | 0.00 | 0.33 | 0.27 | 0.50 | 0.01 | 0.00 | 1.635 | 0.113 | 9.32 | 6.0 |
| 8.2 | 2.49 | 2.54 | 3.04 | -0.02 | 0.00 | 0.41 | 0.30 | 0.74 | 0.01 | 0.00 | 1.647 | 0.146 | 12.15 | 6.3 |
| 8.3 | 2.53 | 2.56 | 3.04 | -0.02 | 0.00 | 0.48 | 0.54 | 0.90 | -0.02 | -0.01 | 1.657 | 0.193 | 16.22 | 6.6 |
| 8.4 | 2.55 | 2.44 | 2.87 | 0.01 | 0.01 | 0.61 | 0.66 | 1.12 | -0.03 | 0.00 | 1.637 | 0.243 | 20.70 | 6.6 |
| 8.5 | 2.44 | 2.30 | 2.75 | 0.04 | 0.00 | 0.74 | 0.70 | 1.02 | -0.01 | 0.00 | 1.601 | 0.256 | 22.07 | 6.2 |
| 8.6 | 2.37 | 2.28 | 2.88 | 0.02 | 0.00 | 0.73 | 0.62 | 1.10 | 0.05 | 0.00 | 1.604 | 0.256 | 22.28 | 6.3 |
| 8.7 | 2.38 | 2.33 | 2.84 | -0.05 | 0.00 | 0.82 | 0.69 | 1.34 | 0.02 | 0.00 | 1.614 | 0.294 | 25.96 | 6.7 |
| 8.8 | 2.27 | 2.26 | 2.58 | -0.01 | 0.01 | 0.93 | 0.75 | 1.52 | -0.05 | 0.00 | 1.577 | 0.339 | 30.20 | 6.7 |
| 8.9 | 2.08 | 2.30 | 2.36 | 0.04 | 0.00 | 0.96 | 0.80 | 1.34 | -0.01 | 0.00 | 1.536 | 0.337 | 30.43 | 6.2 |
| 9.0 | 1.98 | 2.20 | 2.53 | 0.02 | -0.01 | 0.79 | 0.99 | 1.23 | 0.01 | 0.00 | 1.531 | 0.328 | 29.88 | 6.0 |
| 9.1 | 2.09 | 1.94 | 2.59 | 0.00 | 0.00 | 0.75 | 0.97 | 1.46 | 0.03 | -0.01 | 1.524 | 0.348 | 32.07 | 6.1 |
| 9.2 | 2.09 | 1.91 | 2.45 | -0.03 | 0.01 | 0.85 | 0.83 | 1.57 | 0.01 | 0.00 | 1.510 | 0.359 | 33.52 | 6.1 |
| 9.3 | 1.99 | 1.87 | 2.39 | -0.01 | 0.00 | 0.91 | 0.86 | 1.63 | -0.01 | 0.00 | 1.493 | 0.380 | 35.83 | 6.1 |
| 9.4 | 1.86 | 1.73 | 2.42 | 0.00 | 0.00 | 0.92 | 0.79 | 1.68 | 0.00 | 0.01 | 1.467 | 0.386 | 36.76 | 5.9 |
| 9.5 | 1.72 | 1.73 | 2.50 | 0.00 | 0.00 | 0.83 | 0.63 | 2.27 | -0.01 | 0.00 | 1.470 | 0.423 | 40.76 | 6.3 |
| 9.6 | 1.64 | 1.77 | 1.44 | 0.00 | 0.00 | 0.66 | 0.58 | 2.83 | 0.00 | 0.00 | 1.366 | 0.498 | 48.45 | 7.2 |
| 9.7 | 1.70 | 1.77 | 0.46 | 0.00 | 0.00 | 0.51 | 0.54 | 1.92 | 0.00 | 0.00 | 1.215 | 0.407 | 40.05 | 6.8 |
| 9.8 | 1.76 | 1.76 | 0.65 | 0.00 | 0.00 | 0.44 | 0.48 | 1.08 | -0.01 | 0.00 | 1.211 | 0.274 | 27.25 | 4.2 |
| 9.9 | 1.83 | 1.80 | 0.95 | 0.01 | 0.00 | 0.36 | 0.37 | 0.68 | 0.00 | 0.00 | 1.250 | 0.187 | 18.77 | 2.6 |
| 10.0 | 1.92 | 1.89 | 1.31 | 0.00 | 0.00 | 0.27 | 0.29 | 0.53 | 0.01 | 0.00 | 1.314 | 0.139 | 14.14 | 2.4 |
| 10.1 | 2.09 | 2.01 | 1.52 | 0.00 | 0.00 | 0.21 | 0.26 | 0.58 | 0.01 | 0.00 | 1.375 | 0.127 | 12.98 | 3.0 |
| 10.2 | 2.28 | 2.13 | 1.57 | 0.00 | 0.00 | 0.30 | 0.26 | 0.52 | 0.00 | 0.00 | 1.417 | 0.127 | 13.08 | 3.4 |
| 10.3 | 2.35 | 2.25 | 1.80 | -0.01 | 0.00 | 0.45 | 0.28 | 0.44 | 0.00 | 0.00 | 1.468 | 0.132 | 13.78 | 3.9 |
| 10.4 | 2.36 | 2.40 | 2.00 | -0.01 | 0.00 | 0.55 | 0.35 | 0.56 | 0.00 | 0.00 | 1.509 | 0.161 | 16.97 | 4.5 |
| 10.5 | 2.37 | 2.50 | 2.07 | -0.01 | 0.00 | 0.61 | 0.52 | 0.68 | -0.01 | 0.01 | 1.533 | 0.196 | 20.84 | 5.0 |
| 10.6 | 2.34 | 2.44 | 2.11 | 0.01 | -0.01 | 0.70 | 0.68 | 0.84 | -0.01 | 0.00 | 1.534 | 0.242 | 25.96 | 5.3 |
| 10.7 | 2.31 | 2.41 | 1.99 | 0.01 | 0.00 | 0.63 | 0.68 | 0.88 | 0.00 | -0.01 | 1.514 | 0.241 | 26.13 | 5.1 |
| 10.8 | 2.45 | 2.51 | 2.03 | 0.00 | 0.01 | 0.63 | 0.78 | 0.82 | 0.01 | 0.00 | 1.546 | 0.240 | 26.30 | 5.5 |
| 10.9 | 2.56 | 2.43 | 2.08 | 0.00 | 0.01 | 0.75 | 0.98 | 0.88 | -0.01 | 0.00 | 1.561 | 0.279 | 30.78 | 6.0 |
| 11.0 | 2.63 | 2.26 | 2.07 | 0.01 | 0.00 | 0.92 | 1.01 | 0.88 | -0.01 | 0.01 | 1.552 | 0.302 | 33.70 | 6.0 |
| 11.1 | 2.56 | 2.18 | 2.15 | 0.01 | 0.00 | 1.17 | 0.84 | 0.85 | 0.00 | 0.01 | 1.546 | 0.308 | 34.60 | 6.0 |
| 11.2 | 2.38 | 2.38 | 2.32 | 0.02 | 0.00 | 1.15 | 0.78 | 0.85 | 0.01 | 0.01 | 1.565 | 0.295 | 33.50 | 6.1 |
| 11.3 | 2.50 | 2.56 | 2.54 | 0.00 | 0.00 | 1.19 | 0.94 | 1.06 | 0.02 | 0.00 | 1.624 | 0.327 | 37.44 | 7.1 |
| 11.4 | 2.47 | 2.51 | 2.57 | 0.00 | 0.00 | 1.33 | 1.23 | 1.35 | 0.01 | 0.00 | 1.636 | 0.398 | 45.93 | 7.9 |
| 11.5 | 2.47 | 2.31 | 2.57 | -0.01 | 0.00 | 1.53 | 1.21 | 1.75 | 0.02 | 0.00 | 1.631 | 0.459 | 53.47 | 8.5 |
| 11.6 | 2.35 | 2.52 | 2.16 | -0.02 | 0.00 | 1.68 | 1.13 | 2.06 | 0.00 | 0.01 | 1.612 | 0.504 | 59.22 | 9.1 |
| 11.7 | 2.16 | 2.68 | 1.85 | -0.01 | -0.01 | 2.00 | 1.55 | 2.13 | -0.01 | 0.01 | 1.605 | 0.590 | 69.93 | 10.3 |
| 11.8 | 1.66 | 2.54 | 1.38 | -0.01 | -0.02 | 1.97 | 1.92 | 2.11 | -0.01 | 0.00 | 1.515 | 0.660 | 78.99 | 10.8 |
| 11.9 | 1.53 | 2.02 | 1.16 | -0.01 | -0.01 | 1.75 | 2.41 | 1.77 | -0.02 | -0.02 | 1.431 | 0.691 | 83.32 | 10.5 |
| 12.0 | 1.38 | 1.26 | 1.09 | 0.02 | 0.01 | 1.72 | 2.07 | 1.59 | -0.03 | -0.01 | 1.308 | 0.685 | 83.27 | 9.7 |
| 12.1 | 1.24 | 1.28 | 1.08 | 0.03 | 0.00 | 1.60 | 1.64 | 1.37 | 0.02 | 0.00 | 1.255 | 0.613 | 75.13 | 8.1 |
| 12.2 | 1.00 | 1.18 | 1.12 | -0.01 | 0.00 | 1.38 | 1.53 | 1.31 | 0.02 | 0.00 | 1.201 | 0.586 | 72.47 | 7.4 |
| 12.3 | 1.14 | 1.23 | 1.07 | -0.01 | 0.00 | 1.02 | 1.29 | 1.17 | -0.01 | 0.00 | 1.178 | 0.493 | 61.45 | 5.5 |
| 12.4 | 1.27 | 1.20 | 1.13 | 0.01 | 0.01 | 1.00 | 1.31 | 1.09 | -0.01 | 0.00 | 1.194 | 0.476 | 59.80 | 5.3 |
| 12.5 | 1.31 | 1.11 | 1.11 | 0.00 | 0.00 | 0.89 | 1.03 | 1.00 | 0.00 | 0.01 | 1.163 | 0.419 | 53.10 | 4.2 |
| 12.6 | 1.51 | 1.33 | 1.19 | 0.01 | 0.00 | 0.83 | 0.84 | 0.84 | -0.01 | 0.00 | 1.210 | 0.346 | 44.20 | 3.3 |
| 12.7 | 1.63 | 1.59 | 1.38 | 0.02 | 0.00 | 1.01 | 0.88 | 0.81 | 0.01 | 0.00 | 1.287 | 0.349 | 44.89 | 3.8 |
| 12.8 | 1.56 | 1.69 | 1.46 | 0.00 | 0.00 | 1.12 | 1.13 | 0.94 | 0.02 | -0.01 | 1.316 | 0.403 | 52.32 | 4.8 |
| 12.9 | 1.47 | 1.51 | 1.40 | -0.02 | 0.00 | 1.18 | 1.31 | 1.00 | 0.01 | 0.00 | 1.289 | 0.451 | 58.95 | 5.3 |
| 13.0 | 1.33 | 1.31 | 1.33 | 0.00 | 0.01 | 1.15 | 1.26 | 0.98 | -0.01 | 0.00 | 1.238 | 0.456 | 60.07 | 5.1 |
| 13.1 | 1.24 | 1.19 | 1.29 | 0.00 | 0.00 | 1.04 | 1.15 | 0.87 | 0.01 | 0.01 | 1.192 | 0.428 | 56.84 | 4.5 |
| 13.2 | 1.22 | 1.15 | 1.41 | -0.02 | 0.00 | 0.86 | 0.94 | 0.76 | 0.00 | 0.00 | 1.179 | 0.360 | 48.20 | 3.4 |
| 13.3 | 1.39 | 1.29 | 1.52 | -0.01 | 0.00 | 0.73 | 0.80 | 0.81 | -0.01 | 0.00 | 1.226 | 0.318 | 42.92 | 3.0 |
| 13.4 | 1.54 | 1.43 | 1.54 | 0.00 | 0.00 | 0.80 | 0.81 | 0.85 | -0.02 | 0.00 | 1.268 | 0.323 | 43.88 | 3.4 |
| 13.5 | 1.55 | 1.48 | 1.61 | 0.01 | 0.00 | 0.88 | 0.91 | 0.88 | -0.01 | 0.00 | 1.291 | 0.345 | 47.21 | 3.8 |
| 13.6 | 1.55 | 1.41 | 1.60 | 0.02 | 0.00 | 0.91 | 0.97 | 1.00 | 0.01 | 0.00 | 1.288 | 0.373 | 51.36 | 4.1 |
| 13.7 | 1.52 | 1.34 | 1.53 | 0.00 | 0.00 | 0.96 | 0.86 | 1.00 | 0.02 | 0.00 | 1.266 | 0.370 | 51.40 | 4.0 |
| 13.8 | 1.49 | 1.45 | 1.50 | -0.01 | 0.00 | 0.94 | 0.80 | 1.02 | 0.00 | 0.01 | 1.270 | 0.361 | 50.52 | 3.9 |
| 13.9 | 1.50 | 1.46 | 1.45 | 0.00 | 0.00 | 0.91 | 0.85 | 0.93 | 0.00 | 0.01 | 1.263 | 0.355 | 50.06 | 3.7 |
| 14.0 | 1.52 | 1.49 | 1.56 | 0.00 | -0.01 | 0.91 | 0.78 | 0.85 | -0.01 | 0.00 | 1.279 | 0.331 | 46.98 | 3.5 |
| 14.1 | 1.55 | 1.62 | 1.67 | 0.01 | 0.00 | 0.91 | 0.79 | 0.94 | -0.01 | 0.00 | 1.314 | 0.335 | 47.93 | 3.9 |
| 14.2 | 1.59 | 1.68 | 1.70 | 0.01 | 0.00 | 0.96 | 0.94 | 1.06 | 0.01 | 0.00 | 1.338 | 0.368 | 52.92 | 4.5 |
| 14.5 | 1.52 | 1.60 | 1.50 | -0.02 | 0.00 | 1.04 | 0.99 | 1.16 | 0.01 | 0.00 | 1.306 | 0.408 | 59.89 | 4.8 |
| 15.0 | 1.40 | 1.46 | 1.47 | 0.00 | 0.00 | 1.02 | 1.03 | 1.14 | 0.01 | 0.00 | 1.273 | 0.418 | 63.54 | 4.7 |
| 15.5 | 1.31 | 1.40 | 1.24 | 0.01 | 0.00 | 1.05 | 1.04 | 1.23 | -0.01 | 0.00 | 1.233 | 0.450 | 70.71 | 5.0 |
| 16.0 | 1.33 | 1.24 | 1.32 | 0.01 | 0.00 | 0.92 | 1.10 | 1.04 | 0.02 | 0.00 | 1.213 | 0.419 | 67.94 | 4.4 |
| 16.5 | 1.52 | 1.42 | 1.21 | -0.01 | 0.00 | 0.89 | 0.92 | 1.13 | -0.01 | -0.01 | 1.242 | 0.396 | 66.18 | 4.3 |
| 17.0 | 0.63 | 0.47 | 1.25 | 0.02 | 0.00 | 1.05 | 1.18 | 1.19 | 0.01 | 0.00 | 1.041 | 0.547 | 94.27 | 7.5 |
| 17.5 | 1.07 | 1.09 | 1.04 | 0.02 | 0.00 | 0.93 | 0.89 | 1.13 | 0.00 | 0.00 | 1.122 | 0.437 | 77.57 | 4.4 |
| 18.0 | 1.08 | 1.13 | 1.07 | -0.01 | -0.01 | 0.91 | 0.93 | 1.07 | -0.01 | 0.00 | 1.131 | 0.430 | 78.50 | 4.3 |
| 18.5 | 1.17 | 1.10 | 0.95 | -0.01 | -0.01 | 0.91 | 0.86 | 1.02 | -0.02 | 0.00 | 1.115 | 0.416 | 78.09 | 4.1 |
| 19.0 | 1.07 | 1.11 | 1.04 | 0.00 | -0.01 | 1.00 | 0.94 | 1.08 | 0.02 | -0.01 | 1.129 | 0.446 | 85.87 | 4.6 |
| 19.5 | 0.97 | 1.05 | 1.04 | -0.01 | 0.00 | 1.09 | 0.91 | 1.09 | -0.01 | -0.01 | 1.112 | 0.463 | 91.53 | 4.9 |
| 20.0 | 1.01 | 0.98 | 0.94 | 0.00 | 0.00 | 1.00 | 1.07 | 1.12 | 0.02 | 0.00 | 1.100 | 0.483 | 97.86 | 5.2 |
| 20.5 | 0.86 | 0.91 | 0.88 | 0.00 | 0.00 | 0.96 | 0.91 | 1.08 | 0.00 | 0.00 | 1.049 | 0.468 | 97.19 | 5.0 |
| 21.0 | 0.97 | 0.95 | 0.88 | 0.00 | -0.01 | 0.94 | 0.94 | 1.03 | 0.00 | 0.00 | 1.067 | 0.455 | 96.84 | 4.7 |
| 21.5 | 0.79 | 0.81 | 0.69 | 0.00 | 0.01 | 0.91 | 0.89 | 1.06 | 0.02 | -0.01 | 0.996 | 0.480 | 104.64 | 5.5 |
| 22.0 | 0.79 | 0.86 | 0.59 | 0.00 | 0.00 | 0.95 | 0.94 | 1.19 | 0.00 | 0.00 | 1.006 | 0.512 | 114.13 | 6.2 |
| 22.5 | 0.72 | 0.72 | 0.46 | 0.01 | 0.00 | 0.89 | 0.94 | 0.97 | 0.00 | 0.00 | 0.939 | 0.497 | 113.43 | 6.4 |
| 23.0 | 0.72 | 0.74 | 0.55 | -0.01 | 0.01 | 0.75 | 0.78 | 0.74 | 0.00 | 0.00 | 0.917 | 0.412 | 95.98 | 4.7 |
| 23.5 | 0.76 | 0.71 | 0.51 | 0.00 | 0.01 | 0.72 | 0.74 | 0.72 | 0.02 | 0.00 | 0.907 | 0.401 | 95.53 | 4.6 |
| 24.0 | 0.74 | 0.74 | 0.64 | 0.00 | 0.00 | 0.65 | 0.73 | 0.62 | -0.01 | 0.01 | 0.915 | 0.365 | 88.85 | 3.7 |
| 24.5 | 0.75 | 0.78 | 0.58 | 0.00 | 0.00 | 0.72 | 0.70 | 0.64 | 0.02 | 0.00 | 0.919 | 0.375 | 93.07 | 3.9 |
| 25.0 | 0.66 | 0.73 | 0.62 | -0.01 | 0.01 | 0.70 | 0.80 | 0.66 | 0.01 | 0.00 | 0.911 | 0.397 | 100.57 | 4.4 |

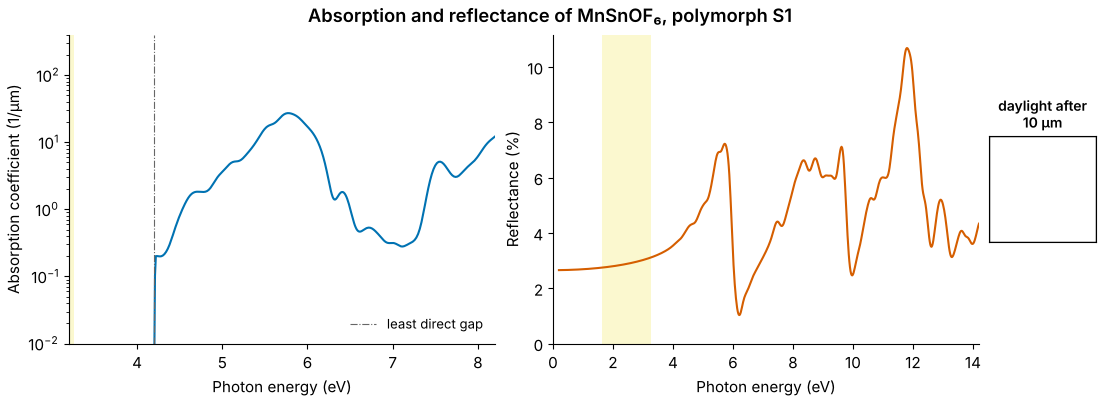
The absorption coefficient of the mean permittivity (left), and the reflectance face on as a mean over polarisations, smoothed by 0.05 eV (middle), moved up by 1.35 eV to HSE06's gap. Yellow marks the visible range. The square is the colour of daylight after 10 µm of the crystal, with no loss to reflection.

Daylight that has passed 10 µm of the crystal has the CIELAB coordinates L* 100, a* 0, b* 0, which is colourless. With no shift it has L* 100, a* -6, b* 10, which is pale yellow-green. Daylight and the eye are the CIE's standards, D65 and the observer of 1931. Excitons, which are left out, absorb below the gap, and so could colour it.

These are the most prominent peaks of the mean ε₂ between bands below 14 eV, after smoothing by 0.1 eV. The shares are those of the transitions within 0.25 eV of each, by the shells on which they start and end.

| Energy (eV) | ε₂ | Largest shares |
| --- | --- | --- |
| 5.74 | 1.19 | Mn d → Sn s 27% and Mn d → F p 25% |
| 9.54 | 1.23 | F p → Sn s 22%, F p → F p 22% and F p → O p 21% |
| 11.82 | 1.94 | F p → F p 23%, F p → Mn d 20% and F p → Sn s 20% |
| 12.94 | 1.11 | F p → Mn d 35%, F p → F p 19% and F p → Sn p 12% |

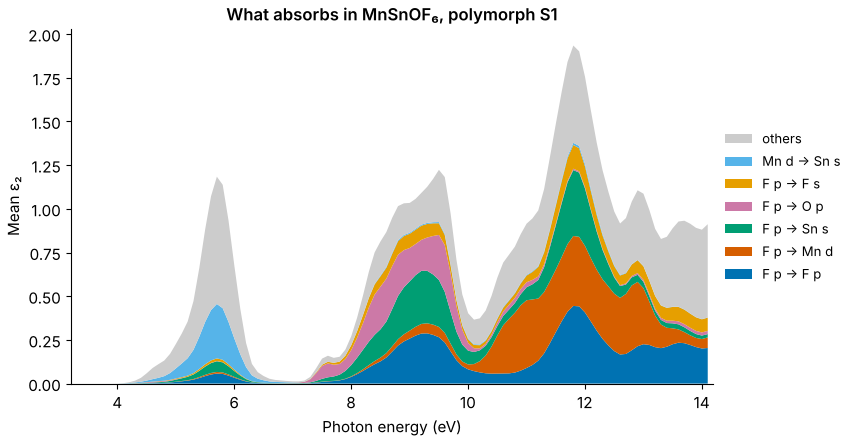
The mean ε₂, moved up by 1.35 eV to HSE06's gap, smoothed by 0.1 eV and split by the shells on which its transitions start and end. The shares are those at the coarser mesh's points, by the states' weights in the atoms' spheres.

#### Energy loss and films

A fast electron loses energy in proportion to −Im(1/ε), which peaks at a plasmon, where ε₁ passes through zero. A peak at which ε₁ stays far from zero comes from transitions between bands, and the main plasmon can lie above the range shown. Local fields, which are left out, move such peaks, and transitions above 30 eV count here only by their static part.

A free-standing film of thickness d passes the share |(1 − r²) e^(iδ) / (1 − r² e^(2iδ))|² of the light, with r = (√ε − 1)/(√ε + 1) and δ = 2π √ε d/λ. The table gives it in %, for the mean permittivity.

| Wavelength (nm) | 50 nm | 200 nm | 1000 nm |
| --- | --- | --- | --- |
| 193 | 87.4 | 67.3 | 16.1 |
| 248 | 72.3 | 42.0 | 2.4 |
| 355 | 88.9 | 89.4 | 98.9 |
| 405 | 90.7 | 89.4 | 99.9 |
| 486 | 92.9 | 97.2 | 96.1 |
| 589 | 94.8 | 99.7 | 94.8 |
| 656 | 95.7 | 97.7 | 93.8 |
| 1064 | 98.2 | 89.8 | 91.0 |
| 1550 | 99.1 | 91.6 | 96.1 |
| 2500 | 99.7 | 95.6 | 98.7 |

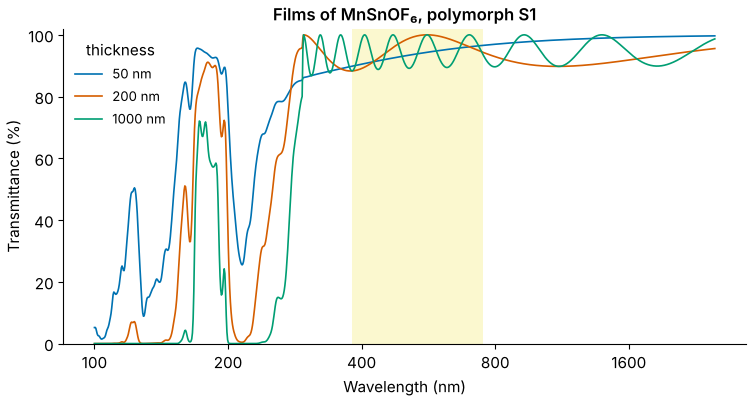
The transmittance of free-standing films of fine grains, with their interference fringes, moved up by 1.35 eV to HSE06's gap. Yellow marks the visible range.

#### Refractive index

Under the gap the principal indices are the roots of the tensor's eigenvalues, and the birefringence is the greatest less the least. The lattice's part, which lowers the index in the infrared, is left out.

| Wavelength (nm) | Least | Middle | Greatest | Mean | Birefringence |
| --- | --- | --- | --- | --- | --- |
| 355 | 1.419 | 1.430 | 1.461 | 1.436 | 0.042 |
| 405 | 1.405 | 1.415 | 1.447 | 1.422 | 0.043 |
| 486 | 1.393 | 1.402 | 1.436 | 1.410 | 0.043 |
| 589 | 1.386 | 1.395 | 1.428 | 1.403 | 0.042 |
| 656 | 1.383 | 1.391 | 1.425 | 1.400 | 0.042 |
| 1064 | 1.377 | 1.384 | 1.418 | 1.393 | 0.042 |
| 1550 | 1.375 | 1.382 | 1.416 | 1.391 | 0.041 |
| 2500 | 1.374 | 1.381 | 1.415 | 1.390 | 0.041 |
| 5000 | 1.373 | 1.380 | 1.414 | 1.389 | 0.041 |

The Abbe number is (n₅₈₉ − 1)/(n₄₈₆ − n₆₅₆) = 0.4029/0.01037 = 39. Infrared phonons and excitons, which are missing, would both lower it.

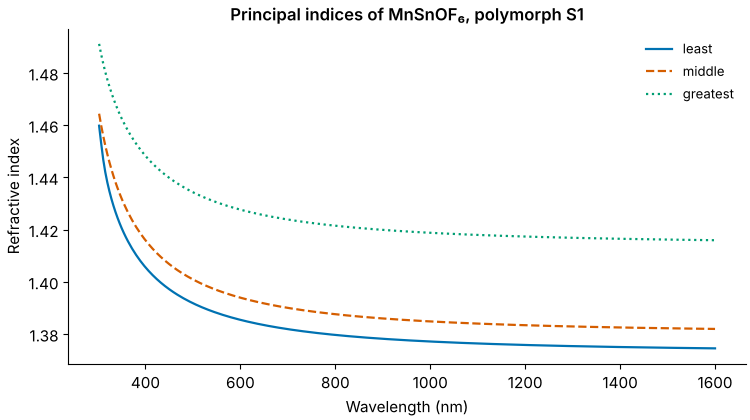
The three principal refractive indices where the crystal doesn't absorb by direct transitions, moved up by 1.35 eV to HSE06's gap. The lattice's part is left out.

Up to 3.15 eV the mean permittivity fits Sellmeier's form n² = 1.5845 + 0.3454 λ²/(λ² − 0.03479), with λ in µm, and misses by 6.3e-05 as a root mean square. From it come the group index, n − λ dn/dλ, and the dispersion of the group velocity, λ³/(2πc²) d²n/dλ². The lattice's part, which turns the dispersion negative in the infrared, is left out.

| Wavelength (nm) | Index | Group index | Dispersion (fs²/mm) |
| --- | --- | --- | --- |
| 405 | 1.422 | 1.505 | 239 |
| 486 | 1.411 | 1.460 | 156 |
| 589 | 1.403 | 1.433 | 109 |
| 656 | 1.400 | 1.424 | 91 |
| 1064 | 1.393 | 1.401 | 48 |
| 1550 | 1.391 | 1.395 | 31 |
| 2500 | 1.390 | 1.391 | 19 |

#### Error bars

Each value was found again from the coarser mesh's spectrum, and with the gap raised by its own error bar. Its error bar is the root of the sum of the two changes' squares. That covers the sampling of the Brillouin zone alone. The last column has each value with r²SCAN+rVV10+U's own gap, and so shows how much it hangs on the functional. Neither covers excitons, local fields or the lattice's motion.

|  | Finer mesh | Coarser mesh | Gap raised by its error bar | ± | With no shift |
| --- | --- | --- | --- | --- | --- |
| Mean electronic permittivity after the shift | 1.930 | 1.930 | 1.928 | 0.002 | 2.049 |
| Least principal permittivity | 1.885 | 1.885 | 1.883 | 0.002 | 1.996 |
| Greatest principal permittivity | 2.000 | 1.999 | 1.998 | 0.002 | 2.128 |
| Mean index at 589 nm | 1.4029 | 1.4030 | 1.4021 | 0.0008 | 1.4594 |
| Birefringence at 589 nm without local fields | 0.0422 | 0.0416 | 0.0422 | 0.0006 | 0.0451 |
| Abbe number | 38.9 | 39.0 | 39.2 | 0.4 | 17.7 |
| Energy at which absorption first reaches 1 per µm (eV) | 4.531 | 4.601 | 4.556 | 0.074 | 3.239 |
| Absorption 0.5 eV above the least direct gap (1/µm) | 1.83 | 1.33 | 1.84 | 0.50 | 1.29 |
| Absorption 1 eV above the least direct gap (1/µm) | 5.28 | 1.83 | 5.31 | 3.46 | 3.87 |
| Reflectance at 589 nm (%) | 2.81 | 2.81 | 2.80 | 0.01 | 3.49 |

The error bar of HSE06's gaps is the 0.0248 eV between its two meshes, and covers the mesh alone.

#### Limits

The r²SCAN+U run that starts HSE06 has a gap of 2.90 eV, against the spectrum's 2.76. It may have filled other orbitals of the open shell, or missed an edge's k-point, so what rests on it is uncertain by about that difference.

The least gap is 0.09 eV under the least direct one, and absorption between the two, which needs a phonon, a turned spin or both, is left out.

HSE06's own direct gap is as low as 4.11 eV at its few points, so the single shift's 4.20 eV is too high.

The shift rests on HSE06. Another hybrid can give another gap, which the error bars don't cover.

Local fields differ between the axes, so they can change the birefringence by far more than its error bar here. A self-consistent response to a field includes them, and this spectrum doesn't.

Gaussians at a few k-points give the absorption just above the edge as separate bumps, and what they spill under the least direct gap is cut from ε₂ but kept in ε₁. So the onset and any thin film's efficiency are rough.

Transitions within an open shell (d–d or f–f), which are weak but can set a crystal's colour, aren't described by independent electrons. Nor are the multiplets and the pull of a hole left in such a shell, so an edge that starts on one is rough.



Further known sources of error: the limited number of empty bands; the mesh of k-points or wave vectors.

## Carrier masses of MnSnOF6 (S1)

The bands are VASP's, in r²SCAN, with a Hubbard U where the polymorph has one.

The values are those of state S1, which stands for the polymorph.

### The bands

The cell, in Å, is the one relaxed in r²SCAN+rVV10, with 36 atoms. Tensors below are in its Cartesian frame, directions in square brackets are the nearest short multiples of its vectors, within 8°, and k-points are fractions of its reciprocal vectors.

```
    5.9597    -0.0002     0.0002
    0.0004     8.1233    -0.0010
    2.9759     0.0060    11.5013
```

The density was found in r²SCAN+U without spin–orbit coupling, in VASP, with plane waves to 500 eV on a 5×3×3 mesh. rVV10, which serves the forces, is left out. U − J is 1.7 eV on Mn d, as fixed by matching HSE06's moment in this compound. The moments were started opposed, as in the lowest of the calculated orders that fit this cell, and the cell ended with 0.0 μB. That state is kept at every temperature.

VASP printed these iterations, with the energy, its change and the residuals:

```
       N       E                     dE             d eps       ncg     rms          rms(c)
DAV:   1     0.843899001326E+04    0.84390E+04   -0.10418E+05 31900   0.785E+03
DAV:   2     0.339765099167E+04   -0.50413E+04   -0.44993E+04 27144   0.206E+03
DAV:   3     0.731977324516E+03   -0.26657E+04   -0.25031E+04 29976   0.836E+02
DAV:   4    -0.163364961368E+03   -0.89534E+03   -0.83240E+03 33408   0.618E+02
DAV:   5    -0.396874121349E+03   -0.23351E+03   -0.22054E+03 34164   0.462E+02
DAV:   6    -0.461266390014E+03   -0.64392E+02   -0.61734E+02 34592   0.264E+02    0.707E+01
DAV:   7    -0.345947750451E+03    0.11532E+03   -0.26739E+02 33568   0.186E+02    0.430E+01
DAV:   8    -0.350617445800E+03   -0.46697E+01   -0.55962E+01 34592   0.902E+01    0.346E+01
DAV:   9    -0.348703922361E+03    0.19135E+01   -0.44657E+01 34048   0.982E+01    0.172E+01
DAV:  10    -0.350640115387E+03   -0.19362E+01   -0.13388E+01 34512   0.543E+01    0.126E+01
DAV:  11    -0.351111063764E+03   -0.47095E+00   -0.26111E+00 33744   0.200E+01    0.571E+00
DAV:  12    -0.351065521478E+03    0.45542E-01   -0.11181E+00 33288   0.174E+01    0.378E+00
DAV:  13    -0.351098346337E+03   -0.32825E-01   -0.32029E-01 34568   0.539E+00    0.195E+00
DAV:  14    -0.351104780727E+03   -0.64344E-02   -0.12940E-01 32536   0.614E+00    0.201E+00
DAV:  15    -0.351098797698E+03    0.59830E-02   -0.33444E-02 33224   0.291E+00    0.531E-01
DAV:  16    -0.351099403389E+03   -0.60569E-03   -0.15626E-02 33840   0.149E+00    0.381E-01
DAV:  17    -0.351099294048E+03    0.10934E-03   -0.35934E-03 29128   0.775E-01    0.872E-02
DAV:  18    -0.351099636342E+03   -0.34229E-03   -0.67360E-04 17912   0.341E-01    0.141E-01
DAV:  19    -0.351099738896E+03   -0.10255E-03   -0.44282E-04 18808   0.177E-01    0.279E-02
DAV:  20    -0.351099781199E+03   -0.42303E-04   -0.10668E-04 14664   0.166E-01    0.511E-02
DAV:  21    -0.351099799944E+03   -0.18745E-04   -0.49102E-05 14288   0.924E-02    0.388E-02
DAV:  22    -0.351099805999E+03   -0.60548E-05   -0.29908E-05 13800   0.101E-01
   1 F= -.35109981E+03 E0= -.35109981E+03  d E =-.869741E-18  mag=     0.0000
```

Transport needs the bands' slopes within a few kT of each edge, which a uniform mesh smooths over where a valley is narrow. So the levels were found on an 8×6×4 mesh, and its spacing was then halved, up to three times, wherever a band bends sharply near an edge. That gave 161 distinct k-points, 100 of them on the uniform mesh. 16 valence and 10 conduction levels come within 1.2 eV of the edges, and BoltzTraP2 fitted each by a Fourier series that reaches 90 Å in real space. The density, the levels and the fit took 13909 s on 16 CPUs (AMD EPYC).

These are the levels in eV that VASP returned at the 160 k-points that come nearest to either edge, with the nearest first. V1 is the highest valence level and C1 the lowest conduction level.

| k | V3 | V2 | V1 | C1 | C2 | C3 |
| --- | --- | --- | --- | --- | --- | --- |
| (0, 0, 0.5) | −0.0575 | 0.1449 | 0.1453 | 3.1775 | 3.1781 | 3.2220 |
| (0, 0.083, 0.5) | −0.0586 | 0.1450 | 0.1453 | 3.1986 | 3.1989 | 3.2220 |
| (0, 0, 0) | −0.0521 | 0.0549 | 0.0568 | 2.9515 | 2.9516 | 3.2218 |
| (0, 0.167, 0.5) | −0.0615 | 0.1449 | 0.1452 | 3.2218 | 3.2227 | 3.2271 |
| (0, 0.333, 0.5) | −0.0715 | 0.1448 | 0.1452 | 3.2218 | 3.2245 | 3.2300 |
| (0, 0.5, 0.5) | −0.0783 | 0.1448 | 0.1452 | 3.2215 | 3.2241 | 3.2296 |
| (0, 0, 0.375) | −0.0568 | 0.1352 | 0.1356 | 3.1253 | 3.1253 | 3.2220 |
| (0, 0.083, 0.375) | −0.0576 | 0.1351 | 0.1355 | 3.1451 | 3.1504 | 3.2220 |
| (0, 0.083, −0.375) | −0.0580 | 0.1351 | 0.1355 | 3.1453 | 3.1504 | 3.2220 |
| (0.062, 0, 0.5) | −0.0561 | 0.1350 | 0.1355 | 3.1926 | 3.1933 | 3.2230 |
| (0.062, 0.083, 0.5) | −0.0569 | 0.1350 | 0.1354 | 3.2051 | 3.2117 | 3.2228 |
| (0.062, −0.083, 0.5) | −0.0570 | 0.1350 | 0.1354 | 3.2077 | 3.2084 | 3.2263 |
| (0.062, 0, −0.375) | −0.0558 | 0.1303 | 0.1308 | 3.1667 | 3.1671 | 3.2209 |
| (0.062, 0.083, −0.375) | −0.0567 | 0.1303 | 0.1308 | 3.1837 | 3.1900 | 3.2223 |
| (0.062, −0.083, −0.375) | −0.0564 | 0.1303 | 0.1308 | 3.1827 | 3.1908 | 3.2209 |
| (0, 0, 0.125) | −0.0529 | 0.0739 | 0.0752 | 2.9746 | 2.9747 | 3.2218 |
| (0.062, 0, 0.375) | −0.0552 | 0.1212 | 0.1217 | 3.1266 | 3.1268 | 3.2196 |
| (0.062, −0.083, 0.375) | −0.0562 | 0.1211 | 0.1217 | 3.1463 | 3.1514 | 3.2199 |
| (0.062, 0.083, 0.375) | −0.0557 | 0.1211 | 0.1216 | 3.1459 | 3.1517 | 3.2197 |
| (0, 0.083, 0) | −0.0530 | 0.0550 | 0.0569 | 2.9769 | 2.9770 | 3.2218 |
| (0.062, 0, 0) | −0.0558 | 0.0539 | 0.0555 | 2.9783 | 2.9784 | 3.2190 |
| (0, 0.5, 0.25) | −0.0745 | 0.1085 | 0.1092 | 3.2218 | 3.2253 | 3.2308 |
| (0, 0, 0.25) | −0.0549 | 0.1084 | 0.1091 | 3.0386 | 3.0387 | 3.2219 |
| (0, 0.167, 0.25) | −0.0583 | 0.1085 | 0.1091 | 3.1276 | 3.1366 | 3.2220 |
| (0, 0.167, −0.25) | −0.0591 | 0.1084 | 0.1091 | 3.1281 | 3.1363 | 3.2220 |
| (0, 0.333, 0.25) | −0.0678 | 0.1084 | 0.1091 | 3.2202 | 3.2219 | 3.2313 |
| (0, 0.333, −0.25) | −0.0689 | 0.1084 | 0.1091 | 3.2218 | 3.2257 | 3.2270 |
| (0, 0.083, 0.25) | −0.0556 | 0.1084 | 0.1091 | 3.0614 | 3.0642 | 3.2219 |
| (0, 0.083, −0.25) | −0.0561 | 0.1084 | 0.1091 | 3.0615 | 3.0641 | 3.2219 |
| (0.062, 0, −0.25) | −0.0546 | 0.1083 | 0.1090 | 3.0833 | 3.0835 | 3.2196 |
| (0.125, 0, 0.5) | −0.0550 | 0.1084 | 0.1089 | 3.2032 | 3.2103 | 3.2276 |
| (0.062, 0.083, −0.25) | −0.0556 | 0.1082 | 0.1089 | 3.1049 | 3.1084 | 3.2196 |
| (0.062, −0.083, −0.25) | −0.0551 | 0.1083 | 0.1089 | 3.1046 | 3.1086 | 3.2195 |
| (0.125, 0.167, 0.5) | −0.0571 | 0.1082 | 0.1087 | 3.2083 | 3.2175 | 3.2260 |
| (0.125, −0.167, 0.5) | −0.0576 | 0.1082 | 0.1087 | 3.2087 | 3.2167 | 3.2290 |
| (0.125, 0.333, 0.5) | −0.0634 | 0.1079 | 0.1084 | 3.2107 | 3.2199 | 3.2259 |
| (0.125, −0.333, 0.5) | −0.0640 | 0.1078 | 0.1084 | 3.2108 | 3.2199 | 3.2273 |
| (0.125, 0.5, 0.5) | −0.0680 | 0.1077 | 0.1082 | 3.2112 | 3.2204 | 3.2260 |
| (0.062, 0, 0.125) | −0.0545 | 0.0626 | 0.0640 | 2.9898 | 2.9899 | 3.2191 |
| (0, 0.083, 0.125) | −0.0537 | 0.0740 | 0.0752 | 2.9989 | 3.0002 | 3.2218 |
| (0, 0.083, −0.125) | −0.0540 | 0.0740 | 0.0753 | 2.9991 | 3.0001 | 3.2218 |
| (0.062, 0, 0.25) | −0.0539 | 0.0929 | 0.0937 | 3.0440 | 3.0441 | 3.2192 |
| (0.062, 0.083, 0.25) | −0.0545 | 0.0929 | 0.0937 | 3.0666 | 3.0693 | 3.2192 |
| (0.062, −0.083, 0.25) | −0.0549 | 0.0928 | 0.0937 | 3.0668 | 3.0691 | 3.2192 |
| (0.062, −0.083, 0) | −0.0565 | 0.0539 | 0.0555 | 3.0031 | 3.0036 | 3.2191 |
| (0.062, 0.083, 0) | −0.0567 | 0.0538 | 0.0555 | 3.0032 | 3.0034 | 3.2191 |
| (0.125, 0, −0.25) | −0.0555 | 0.0928 | 0.0935 | 3.1676 | 3.1690 | 3.2154 |
| (0.125, 0.167, −0.25) | −0.0576 | 0.0925 | 0.0933 | 3.2076 | 3.2093 | 3.2260 |
| (0.125, −0.167, −0.25) | −0.0570 | 0.0926 | 0.0932 | 3.2032 | 3.2160 | 3.2190 |
| (0.125, 0.333, −0.25) | −0.0635 | 0.0920 | 0.0928 | 3.2110 | 3.2197 | 3.2282 |
| (0.125, −0.333, −0.25) | −0.0626 | 0.0920 | 0.0927 | 3.2106 | 3.2202 | 3.2250 |
| (0.125, 0.5, −0.25) | −0.0673 | 0.0917 | 0.0925 | 3.2113 | 3.2205 | 3.2266 |
| (0.062, 0, −0.125) | −0.0540 | 0.0768 | 0.0779 | 3.0120 | 3.0121 | 3.2192 |
| (0.062, 0.083, 0.125) | −0.0552 | 0.0625 | 0.0639 | 3.0140 | 3.0151 | 3.2191 |
| (0.062, −0.083, 0.125) | −0.0557 | 0.0625 | 0.0639 | 3.0142 | 3.0149 | 3.2190 |
| (0.062, 0.083, −0.125) | −0.0550 | 0.0767 | 0.0778 | 3.0357 | 3.0372 | 3.2192 |
| (0.062, −0.083, −0.125) | −0.0545 | 0.0767 | 0.0778 | 3.0356 | 3.0374 | 3.2192 |
| (0, 0.25, −0.125) | −0.0612 | 0.0741 | 0.0754 | 3.1749 | 3.1843 | 3.2218 |
| (0, 0.25, 0.125) | −0.0605 | 0.0741 | 0.0753 | 3.1732 | 3.1861 | 3.2218 |
| (0, 0.167, 0.125) | −0.0564 | 0.0740 | 0.0752 | 3.0705 | 3.0741 | 3.2218 |
| (0, 0.167, −0.125) | −0.0569 | 0.0739 | 0.0752 | 3.0709 | 3.0738 | 3.2217 |
| (0.125, 0, −0.125) | −0.0588 | 0.0688 | 0.0697 | 3.0979 | 3.0983 | 3.2123 |
| (0.125, 0, 0.25) | −0.0587 | 0.0687 | 0.0696 | 3.0980 | 3.0984 | 3.2121 |
| (0.125, 0.083, −0.125) | −0.0594 | 0.0686 | 0.0696 | 3.1193 | 3.1220 | 3.2123 |
| (0.125, −0.083, −0.125) | −0.0588 | 0.0687 | 0.0695 | 3.1188 | 3.1226 | 3.2123 |
| (0.125, 0.167, 0.25) | −0.0598 | 0.0682 | 0.0691 | 3.1751 | 3.1877 | 3.2125 |
| (0.125, −0.167, 0.25) | −0.0604 | 0.0681 | 0.0691 | 3.1769 | 3.1858 | 3.2130 |
| (0.125, 0.333, 0.25) | −0.0643 | 0.0672 | 0.0682 | 3.2111 | 3.2205 | 3.2242 |
| (0.125, −0.333, 0.25) | −0.0651 | 0.0671 | 0.0682 | 3.2113 | 3.2202 | 3.2282 |
| (0.125, 0.5, 0.25) | −0.0684 | 0.0667 | 0.0678 | 3.2114 | 3.2206 | 3.2271 |
| (0.062, 0.167, 0.125) | −0.0573 | 0.0624 | 0.0638 | 3.0849 | 3.0880 | 3.2191 |
| (0.062, −0.167, 0.125) | −0.0578 | 0.0624 | 0.0638 | 3.0853 | 3.0876 | 3.2191 |
| (0.062, 0.25, 0.125) | −0.0606 | 0.0622 | 0.0636 | 3.1838 | 3.1954 | 3.2191 |
| (0.062, −0.25, 0.125) | −0.0613 | 0.0622 | 0.0636 | 3.1861 | 3.1930 | 3.2190 |
| (0, 0.167, 0) | −0.0558 | 0.0549 | 0.0568 | 3.0506 | 3.0508 | 3.2218 |
| (0, 0.25, 0) | −0.0600 | 0.0549 | 0.0568 | 3.1615 | 3.1628 | 3.2217 |
| (0, 0.333, 0) | −0.0647 | 0.0549 | 0.0567 | 3.2212 | 3.2221 | 3.2273 |
| (0, 0.5, 0) | −0.0707 | 0.0548 | 0.0566 | 3.2216 | 3.2265 | 3.2311 |
| (0.062, 0.167, 0) | −0.0590 | 0.0537 | 0.0554 | 3.0755 | 3.0760 | 3.2191 |
| (0.062, 0.25, 0) | −0.0625 | 0.0535 | 0.0553 | 3.1813 | 3.1822 | 3.2192 |
| (0.062, −0.167, 0) | −0.0586 | 0.0537 | 0.0553 | 3.0751 | 3.0763 | 3.2191 |
| (0.062, −0.25, 0) | −0.0619 | 0.0536 | 0.0552 | 3.1793 | 3.1843 | 3.2191 |
| (0.125, 0, 0) | −0.0659 | 0.0498 | 0.0511 | 3.0558 | 3.0561 | 3.2115 |
| (0.125, 0, 0.125) | −0.0658 | 0.0498 | 0.0510 | 3.0559 | 3.0562 | 3.2115 |
| (0.125, 0.083, 0) | −0.0665 | 0.0497 | 0.0509 | 3.0794 | 3.0799 | 3.2116 |
| (0.125, 0.083, 0.125) | −0.0659 | 0.0497 | 0.0509 | 3.0791 | 3.0803 | 3.2115 |
| (0.125, −0.083, 0) | −0.0659 | 0.0497 | 0.0509 | 3.0790 | 3.0803 | 3.2116 |
| (0.125, −0.083, 0.125) | −0.0664 | 0.0496 | 0.0508 | 3.0794 | 3.0800 | 3.2115 |
| (0.125, 0.167, 0) | −0.0679 | 0.0491 | 0.0505 | 3.1457 | 3.1476 | 3.2116 |
| (0.125, −0.167, 0) | −0.0668 | 0.0492 | 0.0504 | 3.1448 | 3.1486 | 3.2117 |
| (0.125, 0.333, 0) | −0.0718 | 0.0477 | 0.0492 | 3.2115 | 3.2206 | 3.2270 |
| (0.125, −0.333, 0) | −0.0704 | 0.0477 | 0.0491 | 3.2114 | 3.2207 | 3.2252 |
| (0.125, 0.5, 0) | −0.0737 | 0.0469 | 0.0484 | 3.2115 | 3.2207 | 3.2277 |
| (0.188, 0, 0) | −0.0804 | 0.0420 | 0.0428 | 3.1706 | 3.1722 | 3.2015 |
| (0.188, 0.083, 0) | −0.0807 | 0.0417 | 0.0425 | 3.1879 | 3.1882 | 3.2026 |
| (0.188, −0.083, 0) | −0.0799 | 0.0417 | 0.0425 | 3.1852 | 3.1912 | 3.2026 |
| (0.25, 0, −0.25) | −0.0707 | 0.0401 | 0.0407 | 3.1848 | 3.1931 | 3.2328 |
| (0.25, 0, 0.5) | −0.0706 | 0.0401 | 0.0406 | 3.1849 | 3.1931 | 3.2327 |
| (0.188, 0, 0.125) | −0.0838 | 0.0396 | 0.0403 | 3.1625 | 3.1637 | 3.2004 |
| (0.188, 0.083, 0.125) | −0.0835 | 0.0392 | 0.0401 | 3.1805 | 3.1833 | 3.2005 |
| (0.188, −0.083, 0.125) | −0.0837 | 0.0393 | 0.0400 | 3.1816 | 3.1823 | 3.2005 |
| (0.25, 0.167, −0.25) | −0.0683 | 0.0391 | 0.0398 | 3.1856 | 3.1938 | 3.2325 |
| (0.25, −0.167, −0.25) | −0.0676 | 0.0391 | 0.0398 | 3.1854 | 3.1940 | 3.2313 |
| (0.25, 0.167, 0.5) | −0.0678 | 0.0390 | 0.0397 | 3.1855 | 3.1939 | 3.2311 |
| (0.25, −0.167, 0.5) | −0.0684 | 0.0391 | 0.0397 | 3.1856 | 3.1938 | 3.2326 |
| (0.25, 0.333, −0.25) | −0.0631 | 0.0370 | 0.0380 | 3.1866 | 3.1950 | 3.2308 |
| (0.25, 0.333, 0.5) | −0.0628 | 0.0369 | 0.0379 | 3.1866 | 3.1950 | 3.2298 |
| (0.25, −0.333, −0.25) | −0.0626 | 0.0370 | 0.0379 | 3.1865 | 3.1950 | 3.2299 |
| (0.25, −0.333, 0.5) | −0.0632 | 0.0370 | 0.0378 | 3.1866 | 3.1950 | 3.2308 |
| (0.25, 0.5, −0.25) | −0.0607 | 0.0358 | 0.0369 | 3.1868 | 3.1953 | 3.2295 |
| (0.25, 0.5, 0.5) | −0.0607 | 0.0358 | 0.0368 | 3.1868 | 3.1953 | 3.2295 |
| (0.25, 0, 0) | −0.0923 | 0.0310 | 0.0316 | 3.1866 | 3.1951 | 3.2285 |
| (0.25, 0, 0.25) | −0.0923 | 0.0310 | 0.0315 | 3.1868 | 3.1951 | 3.2283 |
| (0.25, 0.167, 0) | −0.0889 | 0.0300 | 0.0306 | 3.1870 | 3.1954 | 3.2313 |
| (0.25, 0.167, 0.25) | −0.0881 | 0.0299 | 0.0306 | 3.1870 | 3.1956 | 3.2294 |
| (0.25, −0.167, 0) | −0.0878 | 0.0299 | 0.0306 | 3.1869 | 3.1956 | 3.2295 |
| (0.25, −0.167, 0.25) | −0.0886 | 0.0300 | 0.0305 | 3.1871 | 3.1954 | 3.2313 |
| (0.25, −0.333, 0) | −0.0804 | 0.0274 | 0.0284 | 3.1871 | 3.1957 | 3.2302 |
| (0.25, 0.333, 0) | −0.0812 | 0.0275 | 0.0283 | 3.1872 | 3.1956 | 3.2312 |
| (0.25, 0.333, 0.25) | −0.0806 | 0.0273 | 0.0283 | 3.1872 | 3.1957 | 3.2302 |
| (0.25, −0.333, 0.25) | −0.0809 | 0.0275 | 0.0282 | 3.1872 | 3.1957 | 3.2312 |
| (0.25, 0.5, 0) | −0.0771 | 0.0261 | 0.0271 | 3.1873 | 3.1958 | 3.2304 |
| (0.25, 0.5, 0.25) | −0.0771 | 0.0260 | 0.0270 | 3.1873 | 3.1958 | 3.2304 |
| (0.375, 0.5, 0.25) | −0.0642 | 0.0088 | 0.0093 | 3.1640 | 3.1718 | 3.2331 |
| (0.375, 0.333, 0.25) | −0.0672 | 0.0079 | 0.0086 | 3.1639 | 3.1717 | 3.2336 |
| (0.375, −0.333, 0.25) | −0.0667 | 0.0082 | 0.0084 | 3.1639 | 3.1717 | 3.2338 |
| (0.375, 0.167, 0.25) | −0.0728 | 0.0065 | 0.0072 | 3.1640 | 3.1719 | 3.2350 |
| (0.375, −0.167, 0.25) | −0.0723 | 0.0068 | 0.0070 | 3.1640 | 3.1719 | 3.2353 |
| (0.375, 0, 0.25) | −0.0755 | 0.0059 | 0.0063 | 3.1641 | 3.1719 | 3.2357 |
| (0.375, 0.5, 0) | −0.0596 | 0.0053 | 0.0059 | 3.1638 | 3.1716 | 3.2328 |
| (0.375, −0.333, 0) | −0.0631 | 0.0045 | 0.0056 | 3.1637 | 3.1716 | 3.2335 |
| (0.375, 0.333, 0) | −0.0622 | 0.0049 | 0.0050 | 3.1638 | 3.1715 | 3.2338 |
| (0.375, −0.167, 0) | −0.0696 | 0.0035 | 0.0044 | 3.1637 | 3.1716 | 3.2348 |
| (0.375, 0.167, 0) | −0.0688 | 0.0038 | 0.0039 | 3.1638 | 3.1715 | 3.2353 |
| (0.375, 0, 0) | −0.0724 | 0.0032 | 0.0037 | 3.1637 | 3.1716 | 3.2359 |
| (0.375, 0.333, 0.5) | −0.0564 | −0.0005 | 0.0008 | 3.1635 | 3.1714 | 3.2333 |
| (0.375, 0.5, 0.5) | −0.0523 | 0.0001 | 0.0007 | 3.1635 | 3.1713 | 3.2325 |
| (0.375, 0.167, 0.5) | −0.0638 | −0.0010 | 0.0002 | 3.1634 | 3.1712 | 3.2348 |
| (0.375, −0.333, 0.5) | −0.0554 | 0.0001 | 0.0001 | 3.1636 | 3.1713 | 3.2336 |
| (0.375, 0, 0.5) | −0.0671 | −0.0010 | −0.0004 | 3.1634 | 3.1712 | 3.2359 |
| (0.375, −0.167, 0.5) | −0.0629 | −0.0004 | −0.0004 | 3.1634 | 3.1712 | 3.2353 |
| (0.375, 0.5, −0.25) | −0.0466 | −0.0036 | −0.0028 | 3.1635 | 3.1713 | 3.2324 |
| (0.375, −0.333, −0.25) | −0.0506 | −0.0037 | −0.0029 | 3.1634 | 3.1713 | 3.2332 |
| (0.375, 0.333, −0.25) | −0.0505 | −0.0037 | −0.0030 | 3.1635 | 3.1712 | 3.2333 |
| (0.375, −0.167, −0.25) | −0.0587 | −0.0038 | −0.0030 | 3.1631 | 3.1710 | 3.2350 |
| (0.375, 0.167, −0.25) | −0.0586 | −0.0038 | −0.0031 | 3.1632 | 3.1710 | 3.2352 |
| (0.375, 0, −0.25) | −0.0627 | −0.0039 | −0.0032 | 3.1630 | 3.1708 | 3.2360 |
| (0.5, 0.5, 0.25) | −0.0468 | −0.0059 | −0.0057 | 3.1541 | 3.1616 | 3.2337 |
| (0.5, 0.5, 0) | −0.0451 | −0.0074 | −0.0073 | 3.1541 | 3.1616 | 3.2338 |
| (0.5, 0.5, 0.5) | −0.0452 | −0.0075 | −0.0073 | 3.1541 | 3.1616 | 3.2338 |
| (0.5, 0.333, −0.25) | −0.0477 | −0.0090 | −0.0087 | 3.1543 | 3.1618 | 3.2346 |
| (0.5, 0.333, 0.25) | −0.0477 | −0.0090 | −0.0088 | 3.1543 | 3.1618 | 3.2346 |
| (0.5, 0.333, 0) | −0.0462 | −0.0105 | −0.0103 | 3.1541 | 3.1617 | 3.2346 |
| (0.5, 0.333, 0.5) | −0.0463 | −0.0106 | −0.0103 | 3.1541 | 3.1617 | 3.2346 |
| (0.5, 0.167, −0.25) | −0.0497 | −0.0154 | −0.0149 | 3.1543 | 3.1619 | 3.2363 |
| (0.5, 0.167, 0.25) | −0.0497 | −0.0154 | −0.0150 | 3.1543 | 3.1618 | 3.2363 |
| (0.5, 0.167, 0) | −0.0484 | −0.0168 | −0.0162 | 3.1543 | 3.1620 | 3.2363 |
| (0.5, 0.167, 0.5) | −0.0485 | −0.0169 | −0.0164 | 3.1544 | 3.1619 | 3.2363 |
| (0.5, 0, 0.25) | −0.0507 | −0.0187 | −0.0181 | 3.1544 | 3.1619 | 3.2371 |
| (0.5, 0, 0) | −0.0495 | −0.0199 | −0.0193 | 3.1543 | 3.1620 | 3.2371 |

BoltzTraP2 returned 0.1452 eV for the valence band's top and 2.9515 eV for the conduction band's bottom. Their difference is a gap of 2.806 eV, against 2.020 eV in the run that relaxed the cell, which had rVV10 and other settings, and no Hubbard term. The gap is left as it is, with no hybrid's correction.

A series can swing between its points, so 36 further k-points beside the edges were calculated and kept out of the fit:

| k | V1 calculated | V1 fitted | C1 calculated | C1 fitted |
| --- | --- | --- | --- | --- |
| (−0.009, −0.007, 0.007) | 0.0570 | 0.0569 | 2.9524 | 2.9526 |
| (−0.007, 0.019, −0.039) | 0.0585 | 0.0586 | 2.9551 | 2.9553 |
| (0.024, −0.047, −0.024) | 0.0582 | 0.0582 | 2.9653 | 2.9665 |
| (0.044, 0.038, −0.102) | 0.0726 | 0.0726 | 2.9918 | 2.9924 |
| (−0.009, −0.007, 0.257) | 0.1119 | 0.1120 | 3.0469 | 3.0466 |
| (−0.007, 0.019, 0.211) | 0.0993 | 0.0994 | 3.0180 | 3.0180 |
| (0.024, −0.047, 0.226) | 0.0983 | 0.0984 | 3.0276 | 3.0271 |
| (0.044, 0.038, 0.148) | 0.0729 | 0.0729 | 2.9922 | 2.9924 |
| (−0.009, −0.007, −0.493) | 0.1450 | 0.1450 | 3.1776 | 3.1777 |
| (−0.007, 0.019, 0.461) | 0.1443 | 0.1444 | 3.1734 | 3.1740 |
| (0.024, −0.047, 0.476) | 0.1430 | 0.1431 | 3.1811 | 3.1827 |
| (0.044, 0.038, 0.398) | 0.1312 | 0.1312 | 3.1406 | 3.1423 |
| (−0.009, 0.159, 0.007) | 0.0569 | 0.0569 | 3.0431 | 3.0424 |
| (−0.007, 0.185, −0.039) | 0.0586 | 0.0586 | 3.0750 | 3.0766 |
| (0.024, 0.12, −0.024) | 0.0582 | 0.0582 | 3.0086 | 3.0075 |
| (0.044, 0.205, −0.102) | 0.0726 | 0.0723 | 3.1269 | 3.1293 |
| (−0.009, 0.159, −0.493) | 0.1450 | 0.1449 | 3.2214 | 3.2207 |
| (−0.007, 0.185, 0.461) | 0.1443 | 0.1443 | 3.2201 | 3.2209 |
| (0.024, 0.12, 0.476) | 0.1431 | 0.1430 | 3.2081 | 3.2063 |
| (0.044, 0.205, 0.398) | 0.1312 | 0.1312 | 3.2122 | 3.2041 |
| (−0.009, 0.326, −0.493) | 0.1450 | 0.1449 | 3.2217 | 3.2222 |
| (−0.007, 0.352, 0.461) | 0.1443 | 0.1444 | 3.2217 | 3.2211 |
| (0.024, 0.286, 0.476) | 0.1430 | 0.1431 | 3.2214 | 3.2237 |
| (0.044, 0.371, 0.398) | 0.1311 | 0.1314 | 3.2203 | 3.2199 |
| (−0.009, 0.493, −0.493) | 0.1450 | 0.1449 | 3.2216 | 3.2214 |
| (−0.007, −0.481, 0.461) | 0.1443 | 0.1444 | 3.2217 | 3.2212 |
| (0.024, 0.453, 0.476) | 0.1430 | 0.1432 | 3.2213 | 3.2207 |
| (0.044, −0.462, 0.398) | 0.1312 | 0.1315 | 3.2204 | 3.2188 |
| (0.116, −0.007, 0.007) | 0.0513 | 0.0513 | 3.0410 | 3.0391 |
| (0.119, 0.019, −0.039) | 0.0561 | 0.0562 | 3.0557 | 3.0545 |
| (0.149, −0.047, −0.024) | 0.0504 | 0.0505 | 3.1094 | 3.1148 |
| (0.169, 0.038, −0.102) | 0.0560 | 0.0564 | 3.1709 | 3.1634 |
| (0.116, −0.007, 0.257) | 0.0747 | 0.0746 | 3.0916 | 3.0922 |
| (0.119, 0.019, 0.211) | 0.0646 | 0.0646 | 3.0736 | 3.0749 |
| (0.149, −0.047, 0.226) | 0.0567 | 0.0570 | 3.1266 | 3.1239 |
| (0.169, 0.038, 0.148) | 0.0442 | 0.0444 | 3.1358 | 3.1387 |

Over all the bands, weighted by how near each level is to its edge, the root mean square miss is 1.1 meV. The series doesn't overshoot the calculated edges.

### Valleys and band edges

A valley is a minimum of a band's distance from the gap. Minima with a barrier of under 15 meV between them count as one valley, which is placed at a point of symmetry if it holds one, and its depth is that of its lowest point. These lie within 0.3 eV of their edge. Copies are those that symmetry makes, less any that are joined in that way, and more copies or bands hold more carriers at the same energy. Each band here holds one electron to a cell, since the two spins are counted apart.

| Carriers | k | Depth (eV) | Copies | Bands |
| --- | --- | --- | --- | --- |
| holes | (0, 0, 0.5) | 0.000 | 1 | 2 |
| holes | (0.5, 0.5, 0) | 0.189 | 1 | 1 |
| holes | (0.5, 0.5, 0.5) | 0.191 | 1 | 1 |
| holes | (0, 0, 0) | 0.219 | 1 | 2 |
| holes | (0, 0.5, 0) | 0.262 | 1 | 4 |
| electrons | (0, 0, 0) | 0.000 | 1 | 2 |
| electrons | (0.5, 0.5, 0) | 0.203 | 1 | 2 |
| electrons | (0.181, −0.042, 0.083) | 0.247 | 2 | 2 |

The highest valence band is 0.16 eV wide among the calculated points, and the lowest conduction band 0.27 eV.

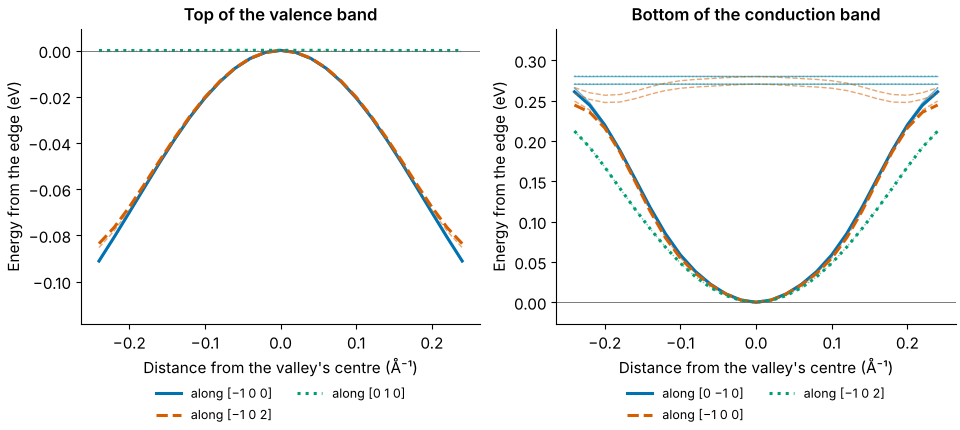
The interpolated bands of MnSnOF6 (S1) near each edge, in r²SCAN+U, along the three principal axes of that side's conductivity. Thick lines are the band at the edge, and thin ones any of the next three that come into view. The two panels have their own scales.

The band at the holes' edge, in eV from that edge, through k = (0, 0, 0.5):

| Distance (Å⁻¹) | Along [−1 0 0] | Along [−1 0 2] | Along [0 1 0] |
| --- | --- | --- | --- |
| −0.24 | −0.0911 | −0.0836 | 0.0000 |
| −0.22 | −0.0808 | −0.0766 | 0.0000 |
| −0.20 | −0.0701 | −0.0678 | 0.0000 |
| −0.18 | −0.0593 | −0.0579 | 0.0000 |
| −0.16 | −0.0486 | −0.0477 | 0.0000 |
| −0.14 | −0.0384 | −0.0378 | 0.0000 |
| −0.12 | −0.0289 | −0.0285 | 0.0000 |
| −0.10 | −0.0205 | −0.0202 | 0.0000 |
| −0.08 | −0.0134 | −0.0132 | 0.0000 |
| −0.06 | −0.0076 | −0.0075 | 0.0001 |
| −0.04 | −0.0034 | −0.0033 | 0.0001 |
| −0.02 | −0.0008 | −0.0008 | 0.0001 |
| 0.00 | 0.0001 | 0.0001 | 0.0001 |
| 0.02 | −0.0008 | −0.0008 | 0.0001 |
| 0.04 | −0.0034 | −0.0033 | 0.0001 |
| 0.06 | −0.0076 | −0.0075 | 0.0001 |
| 0.08 | −0.0134 | −0.0132 | 0.0000 |
| 0.10 | −0.0205 | −0.0202 | 0.0000 |
| 0.12 | −0.0289 | −0.0285 | 0.0000 |
| 0.14 | −0.0384 | −0.0378 | 0.0000 |
| 0.16 | −0.0486 | −0.0477 | 0.0000 |
| 0.18 | −0.0593 | −0.0579 | 0.0000 |
| 0.20 | −0.0701 | −0.0678 | 0.0000 |
| 0.22 | −0.0808 | −0.0766 | 0.0000 |
| 0.24 | −0.0911 | −0.0836 | 0.0000 |

Its rise is its mean move away from the gap at ±0.04 Å⁻¹, and a parabola has m/mₑ = 3.81 eV Å² × k² over that rise. These masses are the fitted series' at this one point, and the next section's average over all the warm carriers.

| Along | Rise (meV) | Mass (mₑ) |
| --- | --- | --- |
| [−1 0 0] | 3.50 | 1.7 |
| [−1 0 2] | 3.40 | 1.8 |
| [0 1 0] | 0.00 | flat |

The band at the electrons' edge, in eV from that edge, through k = (0, 0, 0):

| Distance (Å⁻¹) | Along [0 −1 0] | Along [−1 0 0] | Along [−1 0 2] |
| --- | --- | --- | --- |
| −0.24 | 0.2609 | 0.2445 | 0.2122 |
| −0.22 | 0.2443 | 0.2356 | 0.1922 |
| −0.20 | 0.2197 | 0.2161 | 0.1676 |
| −0.18 | 0.1884 | 0.1864 | 0.1413 |
| −0.16 | 0.1532 | 0.1500 | 0.1155 |
| −0.14 | 0.1176 | 0.1129 | 0.0911 |
| −0.12 | 0.0853 | 0.0802 | 0.0685 |
| −0.10 | 0.0587 | 0.0546 | 0.0484 |
| −0.08 | 0.0380 | 0.0357 | 0.0314 |
| −0.06 | 0.0222 | 0.0214 | 0.0180 |
| −0.04 | 0.0104 | 0.0103 | 0.0082 |
| −0.02 | 0.0027 | 0.0027 | 0.0021 |
| 0.00 | 0.0000 | 0.0000 | 0.0000 |
| 0.02 | 0.0027 | 0.0027 | 0.0021 |
| 0.04 | 0.0104 | 0.0103 | 0.0082 |
| 0.06 | 0.0222 | 0.0214 | 0.0180 |
| 0.08 | 0.0380 | 0.0357 | 0.0314 |
| 0.10 | 0.0587 | 0.0546 | 0.0484 |
| 0.12 | 0.0853 | 0.0802 | 0.0685 |
| 0.14 | 0.1176 | 0.1129 | 0.0911 |
| 0.16 | 0.1532 | 0.1500 | 0.1155 |
| 0.18 | 0.1884 | 0.1864 | 0.1413 |
| 0.20 | 0.2197 | 0.2161 | 0.1676 |
| 0.22 | 0.2443 | 0.2356 | 0.1922 |
| 0.24 | 0.2609 | 0.2445 | 0.2122 |

Its rises and masses are found in the same way.

| Along | Rise (meV) | Mass (mₑ) |
| --- | --- | --- |
| [0 −1 0] | 10.40 | 0.59 |
| [−1 0 0] | 10.30 | 0.59 |
| [−1 0 2] | 8.20 | 0.74 |

### Effective masses

The mass that counts for conduction averages over every valley and band that the carriers occupy. With one time τ between collisions, σ = ne²τ/m, so the calculated σ/τ and n give the tensor 1/m without any knowledge of τ.

For holes at 300 K, BoltzTraP2 returned these densities and conductivities, with σ/τ in 10¹⁶ S/(m s):

| Fermi level into the band (eV) | Holes per cm³ | xx | xy | xz | yy | yz | zz |
| --- | --- | --- | --- | --- | --- | --- | --- |
| −0.260 | 1.22×10¹⁶ | 0.0132 | 0.0000 | 0.0000 | 0.0000 | 0.0000 | 0.0118 |
| −0.240 | 2.65×10¹⁶ | 0.0286 | 0.0000 | 0.0000 | 0.0000 | 0.0000 | 0.0256 |
| −0.220 | 5.75×10¹⁶ | 0.0619 | 0.0000 | 0.0000 | 0.0000 | 0.0000 | 0.0554 |
| −0.200 | 1.25×10¹⁷ | 0.1342 | 0.0000 | 0.0000 | 0.0000 | 0.0001 | 0.1202 |
| −0.180 | 2.70×10¹⁷ | 0.2909 | 0.0000 | 0.0000 | 0.0001 | 0.0001 | 0.2604 |
| −0.160 | 5.86×10¹⁷ | 0.6301 | 0.0000 | 0.0000 | 0.0002 | 0.0003 | 0.5640 |
| −0.140 | 1.27×10¹⁸ | 1.3640 | 0.0000 | 0.0000 | 0.0005 | 0.0006 | 1.2207 |
| −0.120 | 2.74×10¹⁸ | 2.9480 | −0.0001 | 0.0001 | 0.0010 | 0.0014 | 2.6376 |
| −0.100 | 5.92×10¹⁸ | 6.3498 | −0.0002 | 0.0001 | 0.0022 | 0.0030 | 5.6783 |
| −0.080 | 1.27×10¹⁹ | 13.5786 | −0.0005 | 0.0001 | 0.0047 | 0.0064 | 12.1292 |
| −0.060 | 2.69×10¹⁹ | 28.6049 | −0.0010 | −0.0006 | 0.0101 | 0.0135 | 25.4907 |
| −0.040 | 5.58×10¹⁹ | 58.4932 | −0.0021 | −0.0043 | 0.0216 | 0.0275 | 51.8622 |

Between those rows, the 1.0×10¹⁷ holes per cm³ of a net doping of 10¹⁷ have this σ/τ, in the same unit:

```
    0.107642    -0.000004     0.000003
   -0.000004     0.000036     0.000051
    0.000003     0.000051     0.096349
```

Dividing by ne²/mₑ = 0.2818, also in that unit, gives 1/m in 1/mₑ:

```
    0.38199    -0.00001     0.00001
   -0.00001     0.00013     0.00018
    0.00001     0.00018     0.34191
```

Its principal masses are 2.6 along [1 0 0], 2.9 along [−1 0 2] and over 30 along [0 1 0]. The conductivity mass of grains side by side is their harmonic mean, 4.14 mₑ. The Fermi level lies 0.206 eV from the edge, inside the gap, where one parabolic band of free electrons would hold 8.79×10¹⁵ per cm³. The density-of-states mass is therefore (1.00×10¹⁷/8.79×10¹⁵)^(2/3) = 5.06 mₑ.

With four different tenths of the k-points left out of the fit, though never the two at the edges, the conductivity mass is 4.135, 4.143, 4.141 and 4.142. Its largest change, 0.0082 mₑ, is taken as the error from the sampling.

For electrons at 300 K, BoltzTraP2 returned these densities and conductivities, with σ/τ in 10¹⁶ S/(m s):

| Fermi level into the band (eV) | Electrons per cm³ | xx | xy | xz | yy | yz | zz |
| --- | --- | --- | --- | --- | --- | --- | --- |
| −0.186 | 1.11×10¹⁶ | 0.0436 | 0.0000 | 0.0000 | 0.0457 | 0.0000 | 0.0362 |
| −0.166 | 2.40×10¹⁶ | 0.0946 | 0.0000 | 0.0000 | 0.0990 | 0.0000 | 0.0784 |
| −0.146 | 5.19×10¹⁶ | 0.2048 | −0.0001 | −0.0001 | 0.2145 | 0.0000 | 0.1698 |
| −0.126 | 1.12×10¹⁷ | 0.4434 | −0.0001 | −0.0001 | 0.4643 | 0.0001 | 0.3676 |
| −0.106 | 2.43×10¹⁷ | 0.9582 | −0.0003 | −0.0003 | 1.0033 | 0.0002 | 0.7944 |
| −0.086 | 5.23×10¹⁷ | 2.0637 | −0.0006 | −0.0005 | 2.1609 | 0.0003 | 1.7106 |
| −0.066 | 1.12×10¹⁸ | 4.4128 | −0.0012 | −0.0007 | 4.6207 | 0.0007 | 3.6569 |
| −0.046 | 2.36×10¹⁸ | 9.2992 | −0.0025 | 0.0003 | 9.7370 | 0.0016 | 7.7015 |
| −0.026 | 4.86×10¹⁸ | 19.0604 | −0.0046 | 0.0067 | 19.9551 | 0.0034 | 15.7638 |
| −0.006 | 9.55×10¹⁸ | 37.2719 | −0.0075 | 0.0313 | 39.0068 | 0.0071 | 30.7315 |
| +0.014 | 1.76×10¹⁹ | 68.1104 | −0.0100 | 0.0931 | 71.2191 | 0.0131 | 55.8062 |
| +0.034 | 3.01×10¹⁹ | 114.8130 | −0.0109 | 0.1834 | 119.8720 | 0.0211 | 93.0152 |
| +0.054 | 4.81×10¹⁹ | 178.3490 | −0.0123 | 0.1999 | 185.8600 | 0.0320 | 142.0560 |
| +0.074 | 7.28×10¹⁹ | 257.0610 | −0.0209 | −0.0822 | 267.4440 | 0.0477 | 200.3950 |

Between those rows, the 1.0×10¹⁷ electrons per cm³ of a net doping of 10¹⁷ have this σ/τ, in the same unit:

```
    0.3947    -0.0001    -0.0001
   -0.0001     0.4133     0.0001
   -0.0001     0.0001     0.3272
```

Dividing by ne²/mₑ = 0.2818, also in that unit, gives 1/m in 1/mₑ:

```
    1.401     0.000     0.000
    0.000     1.467     0.000
    0.000     0.000     1.161
```

Its principal masses are 0.68 along [0 1 0], 0.71 along [1 0 0] and 0.86 along [−1 0 2]. The conductivity mass of grains side by side is their harmonic mean, 0.745 mₑ. The Fermi level lies 0.129 eV from the edge, inside the gap, where one parabolic band of free electrons would hold 1.69×10¹⁷ per cm³. The density-of-states mass is therefore (1.00×10¹⁷/1.69×10¹⁷)^(2/3) = 0.706 mₑ.

With four different tenths of the k-points left out of the fit, though never the two at the edges, the conductivity mass is 0.7424, 0.7381, 0.7388 and 0.7444. Its largest change, 0.0066 mₑ, is taken as the error from the sampling. BoltzTraP2's four fits and sums, for both carriers, took 16 s on 4 CPUs (AMD EPYC).

Hotter carriers reach further from the edge, where a band is no longer a parabola and other valleys begin:

| Carriers | T (K) | Lightest | Middle | Heaviest | Conductivity mass | Density-of-states mass |
| --- | --- | --- | --- | --- | --- | --- |
| holes | 300 | 2.62 | 2.92 | over 30 | 4.14 | 5.06 |
| holes | 600 | 5.22 | 7.08 | over 30 | 9.00 | 5.04 |
| holes | 900 | 9.13 | 14.6 | over 30 | 16.8 | 5.31 |
| electrons | 300 | 0.682 | 0.714 | 0.861 | 0.745 | 0.706 |
| electrons | 600 | 1.65 | 1.71 | 2.26 | 1.84 | 1.23 |
| electrons | 900 | 3.53 | 3.62 | 5.47 | 4.04 | 1.92 |

### The undoped crystal

A band holds carriers as N = 2(m kT/2πħ²)^(3/2) levels at its edge would, with m the density-of-states mass above. Heat then excites nᵢ = √(N_c N_v) exp(−E_g/2kT) of each kind. The gap is 2.806 eV, as these bands have it, and is kept at its value for atoms at rest.

| T (K) | N_c (per cm³) | N_v (per cm³) | E_g/2kT | nᵢ (per cm³) | Fermi level above the valence top (eV) |
| --- | --- | --- | --- | --- | --- |
| 300 | 1.49×10¹⁹ | 2.86×10²⁰ | 54.28 | 1.75×10⁻⁴ | 1.441 |
| 600 | 9.67×10¹⁹ | 8.04×10²⁰ | 27.14 | 4.57×10⁸ | 1.458 |
| 900 | 3.46×10²⁰ | 1.60×10²¹ | 18.09 | 1.03×10¹³ | 1.462 |

### The Hall effect

With one kind of carrier alone, a Hall measurement gives n/r in place of the carriers' density n. With one time between collisions, the factor r is 1 for a single parabolic band, and departs from it where bands are warped or where light and heavy carriers conduct together. The sums were taken on a mesh of 99×63×45. For each carrier, S is the sum of v²(−∂f/∂E) along an axis, in 1/mₑ, and A is that of the slopes times the band's curvature in the plane of two axes, in 1/mₑ². For a field along axis 3, r₃ = A₁₂/(S₁S₂), and likewise for the others. None is given where the carriers would have to move along an axis with a mass over 3, since they would hop. A time that changes with energy would raise r. The fit and these sums took 27 s on 16 CPUs (AMD EPYC).

For electrons, axes 1, 2 and 3 lie along [0 −1 0], [−1 0 0] and [−1 0 2].

| T (K) | Per cm³ | S₁ | S₂ | S₃ | A₂₃ | A₁₃ | A₁₂ | r₁ | r₂ | r₃ |
| --- | --- | --- | --- | --- | --- | --- | --- | --- | --- | --- |
| 300 | 10¹⁷ | 1.467 | 1.400 | 1.161 | 1.693 | 1.776 | 2.139 | 1.04 | 1.04 | 1.04 |
| 300 | 10¹⁹ | 1.448 | 1.384 | 1.141 | 1.659 | 1.740 | 2.107 | 1.05 | 1.05 | 1.05 |
| 300 | 10²⁰ | 1.217 | 1.171 | 0.8952 | 1.297 | 1.360 | 1.760 | 1.24 | 1.25 | 1.24 |
| 600 | 10¹⁷ | 0.6051 | 0.5862 | 0.4431 | 0.6122 | 0.6492 | 0.8308 | 2.36 | 2.42 | 2.34 |
| 600 | 10¹⁹ | 0.5919 | 0.5737 | 0.4320 | 0.5956 | 0.6319 | 0.8106 | 2.40 | 2.47 | 2.39 |
| 600 | 10²⁰ | 0.4953 | 0.4824 | 0.3528 | 0.4764 | 0.5077 | 0.6643 | 2.80 | 2.91 | 2.78 |
| 900 | 10¹⁷ | 0.2836 | 0.2758 | 0.1828 | 0.2341 | 0.2541 | 0.3583 | 4.64 | 4.90 | 4.58 |
| 900 | 10¹⁹ | 0.2812 | 0.2735 | 0.1809 | 0.2313 | 0.2511 | 0.3548 | 4.67 | 4.94 | 4.61 |
| 900 | 10²⁰ | 0.2619 | 0.2550 | 0.1654 | 0.2084 | 0.2272 | 0.3261 | 4.94 | 5.25 | 4.88 |

### Limits

A mass's error bar is its largest change when a tenth of the k-points is left out of the fit. That covers the sampling alone, and not the functional or the model. Any open shell's filling is the one in which the run settled, and wasn't compared with others. No Boltzmann mobility is given. Moments that heat has disordered would scatter the carriers and change their bands, which this calculation leaves out. Whether the crystal can be doped is a question for its defects.

## Thermoelectric transport in MnSnOF6 (S1)

The bands are VASP's, in r²SCAN, with a Hubbard U where the polymorph has one.

The values are those of state S1, which stands for the polymorph. The bands, and any rates of scattering, are those of the calculation of the carriers.

### From the bands alone

The Seebeck coefficient S is the mean entropy that a carrier takes with it, over its charge. It depends on how the time between collisions changes with energy, and not on its size, so with few carriers, all of one kind, the bands nearly settle it. Rigid bands are filled to each doping. Two simple models show how much it hangs on the scattering: one time for all carriers, and a rate in proportion to the density of states, as sound waves give. σ/τ is the conductivity for each second of that one time. A mean S is tr(σS)/tr σ, in which each direction counts by its conductivity, so off-diagonal terms can put it outside the three entries shown. The second model's rate can turn the sign of S, which is that model's doing and no prediction. Where heat excites about as many carriers as the doping gives, electrons and holes cancel in S, which then hangs on the gap and on the ratio of their times.

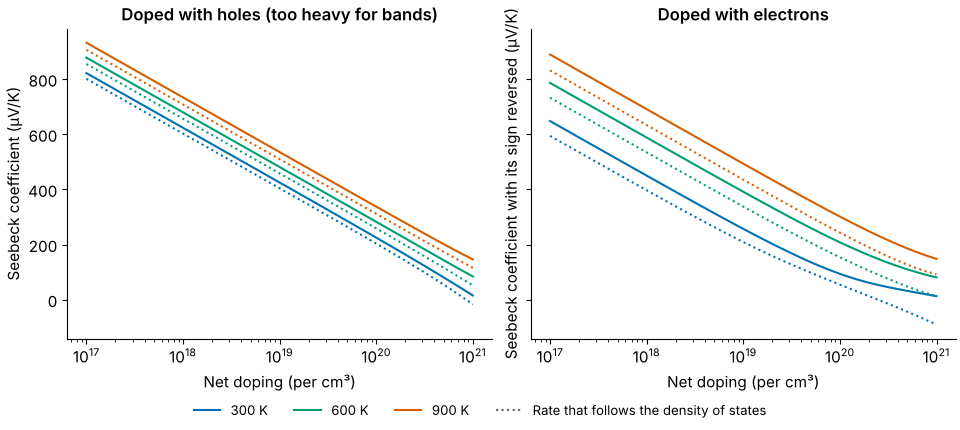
The Seebeck coefficient of MnSnOF6 (S1) from its bands alone, for grains side by side. Solid lines give every carrier the same time between collisions, and dotted ones a rate of scattering in proportion to the density of states. Where the carriers are too heavy for bands, the values are only formal.

With holes, which are too heavy for band transport, so that these are formal values, BoltzTraP2's sums give the following, with S in μV/K:

| T (K) | Net doping per cm³ | Fermi level into the band (eV) | S xx | S yy | S zz | Mean S | Mean S in the second model | σ/τ (S/(m s)) |
| --- | --- | --- | --- | --- | --- | --- | --- | --- |
| 300 | 10¹⁷ | −0.206 | +830 | +1102 | +813 | +822 | +801 | 6.80×10¹⁴ |
| 300 | 3×10¹⁷ | −0.177 | +735 | +1008 | +718 | +727 | +706 | 2.04×10¹⁵ |
| 300 | 10¹⁸ | −0.146 | +632 | +904 | +614 | +624 | +603 | 6.80×10¹⁵ |
| 300 | 3×10¹⁸ | −0.118 | +537 | +809 | +520 | +529 | +508 | 2.04×10¹⁶ |
| 300 | 10¹⁹ | −0.086 | +433 | +705 | +416 | +425 | +404 | 6.76×10¹⁶ |
| 300 | 3×10¹⁹ | −0.057 | +338 | +610 | +320 | +330 | +309 | 2.01×10¹⁷ |
| 300 | 10²⁰ | −0.023 | +234 | +505 | +214 | +225 | +203 | 6.42×10¹⁷ |
| 300 | 3×10²⁰ | +0.013 | +139 | +404 | +113 | +127 | +103 | 1.69×10¹⁸ |
| 300 | 10²¹ | +0.068 | +35 | +283 | −18 | +15 | −17 | 3.17×10¹⁸ |
| 600 | 10¹⁷ | −0.465 | +890 | +1095 | +860 | +878 | +855 | 3.13×10¹⁴ |
| 600 | 3×10¹⁷ | −0.408 | +796 | +1000 | +766 | +783 | +761 | 9.39×10¹⁴ |
| 600 | 10¹⁸ | −0.346 | +692 | +897 | +662 | +680 | +657 | 3.13×10¹⁵ |
| 600 | 3×10¹⁸ | −0.289 | +597 | +802 | +567 | +585 | +562 | 9.38×10¹⁵ |
| 600 | 10¹⁹ | −0.227 | +494 | +698 | +463 | +481 | +458 | 3.11×10¹⁶ |
| 600 | 3×10¹⁹ | −0.169 | +399 | +603 | +368 | +386 | +363 | 9.25×10¹⁶ |
| 600 | 10²⁰ | −0.106 | +295 | +497 | +264 | +282 | +259 | 2.97×10¹⁷ |
| 600 | 3×10²⁰ | −0.044 | +201 | +398 | +166 | +187 | +162 | 8.02×10¹⁷ |
| 600 | 10²¹ | +0.032 | +100 | +279 | +55 | +84 | +52 | 1.86×10¹⁸ |
| 900 | 10¹⁷ | −0.751 | +947 | +1073 | +906 | +932 | +907 | 1.68×10¹⁴ |
| 900 | 3×10¹⁷ | −0.665 | +853 | +978 | +812 | +837 | +812 | 5.04×10¹⁴ |
| 900 | 10¹⁸ | −0.572 | +749 | +874 | +708 | +734 | +708 | 1.68×10¹⁵ |
| 900 | 3×10¹⁸ | −0.487 | +654 | +780 | +613 | +639 | +614 | 5.03×10¹⁵ |
| 900 | 10¹⁹ | −0.393 | +551 | +676 | +509 | +535 | +510 | 1.67×10¹⁶ |
| 900 | 3×10¹⁹ | −0.308 | +456 | +581 | +415 | +441 | +415 | 4.98×10¹⁶ |
| 900 | 10²⁰ | −0.213 | +353 | +476 | +311 | +337 | +311 | 1.62×10¹⁷ |
| 900 | 3×10²⁰ | −0.125 | +260 | +379 | +216 | +244 | +217 | 4.54×10¹⁷ |
| 900 | 10²¹ | −0.021 | +164 | +268 | +112 | +146 | +116 | 1.21×10¹⁸ |

With four different tenths of the k-points left out of the fit, the mean S at 300 K and 10¹⁹ holes per cm³ is +423.9, +424.9, +424.8 and +424.5.

With electrons, BoltzTraP2's sums give the following, with S in μV/K:

| T (K) | Net doping per cm³ | Fermi level into the band (eV) | S xx | S yy | S zz | Mean S | Mean S in the second model | σ/τ (S/(m s)) |
| --- | --- | --- | --- | --- | --- | --- | --- | --- |
| 300 | 10¹⁷ | −0.129 | −650 | −649 | −644 | −648 | −594 | 3.78×10¹⁵ |
| 300 | 3×10¹⁷ | −0.101 | −556 | −555 | −549 | −553 | −500 | 1.13×10¹⁶ |
| 300 | 10¹⁸ | −0.069 | −452 | −452 | −446 | −450 | −397 | 3.78×10¹⁶ |
| 300 | 3×10¹⁸ | −0.040 | −359 | −358 | −352 | −357 | −305 | 1.13×10¹⁷ |
| 300 | 10¹⁹ | −0.005 | −259 | −258 | −252 | −257 | −209 | 3.73×10¹⁷ |
| 300 | 3×10¹⁹ | +0.034 | −175 | −174 | −166 | −172 | −131 | 1.09×10¹⁸ |
| 300 | 10²⁰ | +0.090 | −97 | −95 | −87 | −94 | −55 | 3.08×10¹⁸ |
| 300 | 3×10²⁰ | +0.144 | −52 | −47 | −40 | −47 | +12 | 5.32×10¹⁸ |
| 300 | 10²¹ | +0.193 | −22 | −11 | 0 | −13 | +90 | 6.59×10¹⁸ |
| 600 | 10¹⁷ | −0.355 | −792 | −790 | −774 | −786 | −733 | 1.54×10¹⁵ |
| 600 | 3×10¹⁷ | −0.299 | −698 | −695 | −679 | −692 | −638 | 4.60×10¹⁵ |
| 600 | 10¹⁸ | −0.236 | −594 | −592 | −575 | −588 | −534 | 1.53×10¹⁶ |
| 600 | 3×10¹⁸ | −0.179 | −500 | −497 | −481 | −494 | −440 | 4.57×10¹⁶ |
| 600 | 10¹⁹ | −0.116 | −398 | −395 | −378 | −391 | −338 | 1.50×10¹⁷ |
| 600 | 3×10¹⁹ | −0.058 | −307 | −304 | −287 | −301 | −247 | 4.31×10¹⁷ |
| 600 | 10²⁰ | +0.008 | −215 | −212 | −193 | −208 | −154 | 1.25×10¹⁸ |
| 600 | 3×10²⁰ | +0.073 | −145 | −142 | −118 | −137 | −79 | 2.76×10¹⁸ |
| 600 | 10²¹ | +0.148 | −91 | −89 | −51 | −81 | −13 | 4.96×10¹⁸ |
| 900 | 10¹⁷ | −0.632 | −898 | −900 | −860 | −889 | −832 | 6.97×10¹⁴ |
| 900 | 3×10¹⁷ | −0.547 | −804 | −806 | −765 | −795 | −737 | 2.09×10¹⁵ |
| 900 | 10¹⁸ | −0.453 | −700 | −702 | −661 | −691 | −633 | 6.97×10¹⁵ |
| 900 | 3×10¹⁸ | −0.368 | −605 | −607 | −567 | −597 | −539 | 2.09×10¹⁶ |
| 900 | 10¹⁹ | −0.275 | −502 | −504 | −463 | −493 | −436 | 6.91×10¹⁶ |
| 900 | 3×10¹⁹ | −0.189 | −409 | −411 | −370 | −400 | −342 | 2.04×10¹⁷ |
| 900 | 10²⁰ | −0.094 | −310 | −313 | −269 | −301 | −243 | 6.41×10¹⁷ |
| 900 | 3×10²⁰ | −0.005 | −228 | −232 | −183 | −219 | −160 | 1.67×10¹⁸ |
| 900 | 10²¹ | +0.101 | −158 | −164 | −100 | −148 | −92 | 3.95×10¹⁸ |

With four different tenths of the k-points left out of the fit, the mean S at 300 K and 10¹⁹ electrons per cm³ is −255.3, −256.7, −256.5 and −256.9.

### Limits

The error bar on a Seebeck coefficient from the bands alone is its largest change when a tenth of the k-points is left out of the fit. That covers the sampling alone, and not the functional or the model. U − J is 1.7 eV on Mn d, as fixed by matching HSE06's moment in this compound. The moments were started opposed, as in the lowest of the calculated orders that fit this cell, and the cell ended with 0.0 μB. That state is kept at every temperature. Any open shell's filling is the one in which the run settled, and wasn't compared with others. No power factor is given. Moments that heat has disordered would scatter the carriers and change their bands, which this calculation leaves out. The holes are so heavy that they may hop, and the Seebeck coefficient of a band then doesn't apply. The bands are taken as rigid, and as they are at 0 K. Whether the crystal can be doped so far, or survives these temperatures, isn't decided here.

## Molecular dynamics of MnSnOF6, polymorph S1

Classical molecular dynamics in a learned interatomic potential, by velocity Verlet with stochastic rescaling of the velocities and of the cell, which sample the constant-temperature, constant-pressure ensemble. It asks whether the structure survives heat, where it melts, and how its atoms move. The nuclei are classical, which overstates the heat capacity and the expansion of light or stiffly bound atoms near room temperature, and understates their motion. The potential has no explicit electrons or spins. The runs last tens of picoseconds in small boxes, so surviving them shows that nothing happens quickly, and says nothing of slow decomposition.

### The box

Relaxed again in the learned potential, the cell has 36 atoms, with a = 5.965, b = 8.109 and c = 11.860 Å, α = 90.0°, β = 75.5° and γ = 90.0°. Its volume is 15.425 Å³ per atom, 0.3% less than in r²SCAN+rVV10. This is the smallest cell with its shortest edges, and all directions below refer to it.

| Atom | Element | x | y | z |
| --- | --- | --- | --- | --- |
| 1 | O | 0.0260 | 0.0047 | 0.9477 |
| 2 | O | 0.0262 | 0.4954 | 0.9477 |
| 3 | O | 0.9740 | 0.9953 | 0.0523 |
| 4 | O | 0.9738 | 0.5046 | 0.0523 |
| 5 | F | 0.6393 | 0.7473 | 0.2587 |
| 6 | F | 0.8972 | 0.2512 | 0.7405 |
| 7 | F | 0.1028 | 0.7488 | 0.2595 |
| 8 | F | 0.3607 | 0.2527 | 0.7413 |
| 9 | F | 0.0127 | 0.2467 | 0.5028 |
| 10 | F | 0.9873 | 0.7533 | 0.4972 |
| 11 | F | 0.1298 | 0.2515 | 0.2557 |
| 12 | F | 0.3872 | 0.7476 | 0.7438 |
| 13 | F | 0.2973 | 0.7508 | 0.9900 |
| 14 | F | 0.4263 | 0.4918 | 0.1456 |
| 15 | F | 0.5739 | 0.9910 | 0.8514 |
| 16 | F | 0.6128 | 0.2524 | 0.2562 |
| 17 | F | 0.7027 | 0.2492 | 0.0100 |
| 18 | F | 0.7127 | 0.7511 | 0.9903 |
| 19 | F | 0.1908 | 0.0090 | 0.6219 |
| 20 | F | 0.8102 | 0.5093 | 0.3829 |
| 21 | F | 0.4261 | 0.0090 | 0.1486 |
| 22 | F | 0.8702 | 0.7485 | 0.7443 |
| 23 | F | 0.5737 | 0.5082 | 0.8544 |
| 24 | F | 0.2873 | 0.2489 | 0.0097 |
| 25 | F | 0.4857 | 0.2486 | 0.5036 |
| 26 | F | 0.5143 | 0.7514 | 0.4964 |
| 27 | F | 0.1898 | 0.4907 | 0.6171 |
| 28 | F | 0.8092 | 0.9910 | 0.3781 |
| 29 | Mn | 0.1902 | 0.7499 | 0.6197 |
| 30 | Mn | 0.8098 | 0.2501 | 0.3803 |
| 31 | Mn | 0.5713 | 0.2496 | 0.8577 |
| 32 | Mn | 0.4287 | 0.7504 | 0.1423 |
| 33 | Sn | 0.8104 | 0.7501 | 0.3791 |
| 34 | Sn | 0.1896 | 0.2499 | 0.6209 |
| 35 | Sn | 0.5712 | 0.7496 | 0.8581 |
| 36 | Sn | 0.4288 | 0.2504 | 0.1419 |

It was repeated 3×2×2 times, which gives 432 atoms and a box 16.2 Å wide at its narrowest. The time step was 2 fs, set by the lightest atom.

### Heating until it flows

Three independent runs began at 100 K and were heated at 20 K/ps at zero pressure, with the cell free to change size and shape. The first run's table has every element. Each row is a mean over 2 ps. An element's order is the projection of its 20 strongest Bragg amplitudes on those of the crystal at rest, Re Σ F(hkl) F₀(hkl)* / Σ |F₀(hkl)|². Vibration lowers it gently, and melting takes it to 0. Its move is the mean squared shift, in Å², of its atoms' mean positions since two rows before. The order counts as lost from where its mean over the atoms stays under 0.25, which sliding layers or turning groups can bring about too. The box flows from where every element's move stays over 1.5 Å².

| T (K) | Enthalpy (meV/atom) | V (Å³/atom) | O order | F order | Mn order | Sn order | Mean order | O move | F move | Mn move | Sn move |
| --- | --- | --- | --- | --- | --- | --- | --- | --- | --- | --- | --- |
| 120 | 0.0 | 15.324 | 0.98 | 0.91 | 0.98 | 0.98 | 0.93 | 0.00 | 0.00 | 0.00 | 0.00 |
| 160 | 10.0 | 15.397 | 0.96 | 0.92 | 0.99 | 0.99 | 0.94 | 0.01 | 0.03 | 0.01 | 0.01 |
| 200 | 19.1 | 15.419 | 0.95 | 0.91 | 0.99 | 0.99 | 0.93 | 0.01 | 0.02 | 0.01 | 0.01 |
| 240 | 31.4 | 15.379 | 0.94 | 0.89 | 0.98 | 0.99 | 0.92 | 0.01 | 0.00 | 0.00 | 0.00 |
| 280 | 43.4 | 15.397 | 0.94 | 0.87 | 0.98 | 0.98 | 0.90 | 0.02 | 0.00 | 0.00 | 0.00 |
| 320 | 53.2 | 15.461 | 0.92 | 0.85 | 0.98 | 0.98 | 0.89 | 0.02 | 0.00 | 0.00 | 0.00 |
| 360 | 60.9 | 15.401 | 0.92 | 0.84 | 0.97 | 0.98 | 0.88 | 0.03 | 0.00 | 0.00 | 0.00 |
| 400 | 73.5 | 15.434 | 0.90 | 0.82 | 0.97 | 0.97 | 0.86 | 0.06 | 0.00 | 0.00 | 0.00 |
| 440 | 85.5 | 15.405 | 0.88 | 0.81 | 0.97 | 0.97 | 0.85 | 0.08 | 0.00 | 0.00 | 0.00 |
| 480 | 93.9 | 15.396 | 0.87 | 0.80 | 0.96 | 0.97 | 0.84 | 0.18 | 0.00 | 0.00 | 0.00 |
| 520 | 104.3 | 15.478 | 0.87 | 0.79 | 0.95 | 0.96 | 0.83 | 0.11 | 0.00 | 0.00 | 0.00 |
| 560 | 114.3 | 15.547 | 0.86 | 0.76 | 0.95 | 0.96 | 0.82 | 0.28 | 0.00 | 0.00 | 0.00 |
| 600 | 126.4 | 15.488 | 0.84 | 0.74 | 0.95 | 0.95 | 0.80 | 0.27 | 0.05 | 0.00 | 0.01 |
| 640 | 132.8 | 15.530 | 0.80 | 0.74 | 0.95 | 0.95 | 0.79 | 0.52 | 0.10 | 0.00 | 0.01 |
| 680 | 145.5 | 15.476 | 0.82 | 0.73 | 0.94 | 0.95 | 0.79 | 0.67 | 0.09 | 0.00 | 0.01 |
| 720 | 158.6 | 15.550 | 0.81 | 0.72 | 0.94 | 0.95 | 0.78 | 0.37 | 0.03 | 0.00 | 0.00 |
| 760 | 176.4 | 15.482 | 0.75 | 0.64 | 0.92 | 0.92 | 0.72 | 0.59 | 0.15 | 0.01 | 0.02 |
| 800 | 179.6 | 15.524 | 0.75 | 0.62 | 0.92 | 0.91 | 0.70 | 0.39 | 0.24 | 0.01 | 0.03 |
| 840 | 188.6 | 15.448 | 0.74 | 0.63 | 0.92 | 0.92 | 0.70 | 0.54 | 0.25 | 0.01 | 0.03 |
| 880 | 203.6 | 15.461 | 0.74 | 0.63 | 0.92 | 0.92 | 0.71 | 0.54 | 0.10 | 0.01 | 0.02 |
| 920 | 215.7 | 15.501 | 0.74 | 0.61 | 0.92 | 0.91 | 0.69 | 0.49 | 0.26 | 0.01 | 0.04 |
| 960 | 224.1 | 15.597 | 0.73 | 0.61 | 0.91 | 0.91 | 0.69 | 0.55 | 0.44 | 0.01 | 0.05 |
| 1000 | 235.9 | 15.582 | 0.72 | 0.60 | 0.91 | 0.91 | 0.69 | 0.48 | 0.18 | 0.01 | 0.03 |
| 1040 | 240.6 | 15.558 | 0.71 | 0.57 | 0.90 | 0.89 | 0.66 | 0.35 | 0.32 | 0.01 | 0.03 |
| 1080 | 257.8 | 15.608 | 0.70 | 0.56 | 0.89 | 0.90 | 0.65 | 0.37 | 0.35 | 0.01 | 0.02 |
| 1120 | 267.9 | 15.577 | 0.70 | 0.54 | 0.89 | 0.89 | 0.64 | 0.36 | 0.16 | 0.01 | 0.03 |
| 1160 | 276.2 | 15.576 | 0.68 | 0.55 | 0.90 | 0.89 | 0.64 | 0.51 | 0.44 | 0.01 | 0.04 |
| 1200 | 295.2 | 15.777 | 0.67 | 0.53 | 0.87 | 0.88 | 0.62 | 0.44 | 0.41 | 0.02 | 0.04 |
| 1240 | 301.4 | 15.569 | 0.67 | 0.49 | 0.87 | 0.86 | 0.59 | 0.51 | 0.49 | 0.02 | 0.04 |
| 1280 | 317.9 | 15.670 | 0.67 | 0.49 | 0.86 | 0.85 | 0.59 | 0.32 | 1.01 | 0.02 | 0.04 |
| 1320 | 320.6 | 15.789 | 0.64 | 0.47 | 0.86 | 0.85 | 0.58 | 0.39 | 0.79 | 0.02 | 0.04 |
| 1360 | 350.1 | 15.773 | 0.62 | 0.41 | 0.80 | 0.82 | 0.52 | 1.01 | 0.95 | 0.03 | 0.07 |
| 1400 | 343.5 | 15.672 | 0.63 | 0.44 | 0.83 | 0.85 | 0.55 | 0.49 | 1.08 | 0.02 | 0.05 |
| 1440 | 360.1 | 15.696 | 0.64 | 0.45 | 0.84 | 0.85 | 0.56 | 0.84 | 0.81 | 0.03 | 0.05 |
| 1480 | 369.8 | 15.946 | 0.63 | 0.45 | 0.83 | 0.85 | 0.56 | 0.43 | 0.88 | 0.02 | 0.03 |
| 1520 | 385.5 | 15.881 | 0.62 | 0.42 | 0.82 | 0.82 | 0.53 | 0.43 | 0.91 | 0.03 | 0.05 |
| 1560 | 401.0 | 16.105 | 0.58 | 0.41 | 0.80 | 0.82 | 0.52 | 0.52 | 1.04 | 0.03 | 0.04 |
| 1600 | 411.8 | 16.061 | 0.59 | 0.36 | 0.77 | 0.79 | 0.48 | 0.48 | 1.47 | 0.05 | 0.06 |
| 1640 | 420.0 | 16.025 | 0.57 | 0.33 | 0.73 | 0.76 | 0.45 | 0.54 | 1.55 | 0.12 | 0.15 |
| 1680 | 428.0 | 16.242 | 0.56 | 0.33 | 0.69 | 0.73 | 0.44 | 1.07 | 1.79 | 0.24 | 0.18 |
| 1720 | 459.0 | 16.387 | 0.41 | 0.24 | 0.57 | 0.61 | 0.34 | 4.86 | 2.01 | 0.62 | 0.45 |
| 1760 | 509.6 | 17.015 | 0.34 | 0.17 | 0.42 | 0.49 | 0.25 | 7.89 | 2.58 | 0.71 | 0.54 |
| 1800 | 525.5 | 17.653 | 0.23 | 0.09 | 0.27 | 0.32 | 0.15 | 10.83 | 4.26 | 2.25 | 1.04 |
| 1840 | 560.9 | 18.531 | 0.06 | 0.01 | 0.10 | 0.14 | 0.04 | 16.81 | 6.51 | 5.09 | 2.76 |
| 1880 | 596.1 | 19.902 | 0.05 | 0.01 | 0.02 | 0.02 | 0.01 | 42.28 | 14.31 | 13.16 | 9.58 |
| 1920 | 615.1 | 21.423 | 0.02 | -0.01 | 0.00 | 0.03 | 0.00 | 85.74 | 20.75 | 19.15 | 14.62 |
| 1960 | 621.5 | 22.262 | 0.02 | 0.00 | 0.02 | 0.03 | 0.00 | 92.62 | 18.63 | 14.09 | 13.35 |
| 2000 | 636.5 | 23.545 | 0.01 | 0.00 | 0.00 | -0.01 | 0.00 | 114.56 | 21.21 | 15.15 | 14.67 |

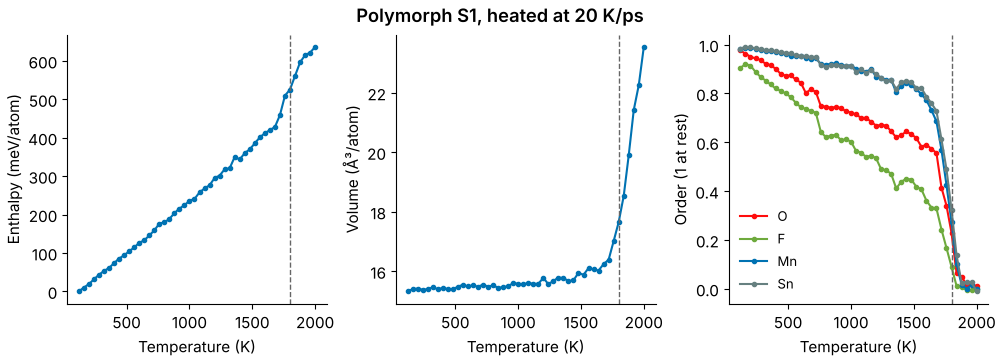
The enthalpy (from the first point), volume and each element's order as polymorph S1 is heated at 20 K/ps in the learned potential. The dashed line, at 1800 K, is where the order's mean over the atoms falls under 0.25 for good.

Heated at 20 K/ps, the crystal lost its order at about 1800 K, and all its atoms flowed from about 1840 K. A perfect crystal with no surface superheats at this rate, so it would melt below where it flowed.

Another run, with the order's mean over the atoms, and the least move among the elements:

| T (K) | Enthalpy (meV/atom) | V (Å³/atom) | Mean order | Move |
| --- | --- | --- | --- | --- |
| 120 | 0.0 | 15.388 | 0.95 | 0.00 |
| 160 | 9.2 | 15.395 | 0.94 | 0.00 |
| 200 | 19.5 | 15.406 | 0.93 | 0.00 |
| 240 | 30.8 | 15.406 | 0.91 | 0.00 |
| 280 | 41.1 | 15.416 | 0.90 | 0.00 |
| 320 | 51.2 | 15.380 | 0.89 | 0.00 |
| 360 | 59.4 | 15.415 | 0.88 | 0.00 |
| 400 | 72.2 | 15.430 | 0.87 | 0.00 |
| 440 | 84.6 | 15.440 | 0.85 | 0.00 |
| 480 | 94.2 | 15.444 | 0.84 | 0.00 |
| 520 | 101.6 | 15.414 | 0.83 | 0.00 |
| 560 | 114.2 | 15.418 | 0.83 | 0.00 |
| 600 | 123.9 | 15.475 | 0.82 | 0.00 |
| 640 | 138.8 | 15.478 | 0.81 | 0.00 |
| 680 | 143.4 | 15.461 | 0.79 | 0.00 |
| 720 | 152.4 | 15.478 | 0.76 | 0.00 |
| 760 | 166.7 | 15.504 | 0.76 | 0.01 |
| 800 | 179.9 | 15.538 | 0.75 | 0.01 |
| 840 | 191.6 | 15.615 | 0.72 | 0.01 |
| 880 | 204.9 | 15.607 | 0.71 | 0.01 |
| 920 | 211.6 | 15.564 | 0.70 | 0.01 |
| 960 | 232.9 | 15.587 | 0.66 | 0.01 |
| 1000 | 241.2 | 15.502 | 0.65 | 0.01 |
| 1040 | 254.9 | 15.493 | 0.64 | 0.01 |
| 1080 | 261.0 | 15.613 | 0.63 | 0.01 |
| 1120 | 266.5 | 15.569 | 0.63 | 0.01 |
| 1160 | 283.5 | 15.618 | 0.62 | 0.02 |
| 1200 | 291.5 | 15.539 | 0.62 | 0.01 |
| 1240 | 294.5 | 15.492 | 0.59 | 0.02 |
| 1280 | 320.0 | 15.753 | 0.59 | 0.01 |
| 1320 | 319.2 | 15.756 | 0.59 | 0.02 |
| 1360 | 338.4 | 15.725 | 0.59 | 0.02 |
| 1400 | 343.8 | 15.656 | 0.58 | 0.02 |
| 1440 | 357.3 | 15.895 | 0.54 | 0.02 |
| 1480 | 370.5 | 15.734 | 0.55 | 0.02 |
| 1520 | 386.0 | 15.900 | 0.53 | 0.02 |
| 1560 | 396.0 | 15.868 | 0.52 | 0.02 |
| 1600 | 409.1 | 15.907 | 0.52 | 0.02 |
| 1640 | 427.0 | 16.066 | 0.50 | 0.04 |
| 1680 | 453.8 | 16.113 | 0.44 | 0.08 |
| 1720 | 459.9 | 16.278 | 0.36 | 0.19 |
| 1760 | 488.7 | 17.016 | 0.29 | 0.62 |
| 1800 | 518.0 | 17.825 | 0.14 | 1.29 |
| 1840 | 546.3 | 18.472 | 0.08 | 2.74 |
| 1880 | 568.5 | 19.274 | 0.01 | 6.20 |
| 1920 | 609.1 | 20.434 | 0.01 | 8.14 |
| 1960 | 621.4 | 21.678 | 0.00 | 8.86 |
| 2000 | 656.4 | 22.695 | 0.01 | 10.83 |

Another run, with the order's mean over the atoms, and the least move among the elements:

| T (K) | Enthalpy (meV/atom) | V (Å³/atom) | Mean order | Move |
| --- | --- | --- | --- | --- |
| 120 | 0.0 | 15.381 | 0.95 | 0.00 |
| 160 | 10.3 | 15.373 | 0.93 | 0.00 |
| 200 | 21.2 | 15.370 | 0.92 | 0.00 |
| 240 | 31.0 | 15.356 | 0.91 | 0.00 |
| 280 | 40.5 | 15.405 | 0.90 | 0.00 |
| 320 | 48.9 | 15.420 | 0.90 | 0.00 |
| 360 | 64.5 | 15.391 | 0.87 | 0.00 |
| 400 | 72.1 | 15.378 | 0.86 | 0.00 |
| 440 | 84.9 | 15.426 | 0.84 | 0.00 |
| 480 | 93.3 | 15.468 | 0.84 | 0.00 |
| 520 | 103.7 | 15.396 | 0.83 | 0.00 |
| 560 | 115.5 | 15.418 | 0.82 | 0.00 |
| 600 | 125.7 | 15.507 | 0.82 | 0.00 |
| 640 | 134.3 | 15.452 | 0.80 | 0.00 |
| 680 | 143.7 | 15.455 | 0.78 | 0.00 |
| 720 | 162.5 | 15.463 | 0.76 | 0.00 |
| 760 | 169.7 | 15.406 | 0.75 | 0.00 |
| 800 | 179.1 | 15.418 | 0.72 | 0.01 |
| 840 | 189.6 | 15.452 | 0.71 | 0.01 |
| 880 | 206.4 | 15.559 | 0.70 | 0.01 |
| 920 | 216.0 | 15.594 | 0.70 | 0.01 |
| 960 | 220.0 | 15.622 | 0.70 | 0.01 |
| 1000 | 231.5 | 15.557 | 0.68 | 0.01 |
| 1040 | 243.9 | 15.573 | 0.66 | 0.01 |
| 1080 | 257.9 | 15.631 | 0.64 | 0.01 |
| 1120 | 272.6 | 15.642 | 0.63 | 0.01 |
| 1160 | 277.0 | 15.686 | 0.66 | 0.01 |
| 1200 | 299.7 | 15.731 | 0.61 | 0.01 |
| 1240 | 303.7 | 15.783 | 0.60 | 0.02 |
| 1280 | 313.5 | 15.613 | 0.58 | 0.02 |
| 1320 | 323.9 | 15.702 | 0.58 | 0.02 |
| 1360 | 334.5 | 15.712 | 0.59 | 0.02 |
| 1400 | 359.0 | 15.719 | 0.55 | 0.02 |
| 1440 | 366.6 | 15.940 | 0.56 | 0.02 |
| 1480 | 372.0 | 15.736 | 0.57 | 0.01 |
| 1520 | 383.4 | 15.816 | 0.56 | 0.02 |
| 1560 | 391.1 | 15.816 | 0.55 | 0.02 |
| 1600 | 408.1 | 15.986 | 0.52 | 0.02 |
| 1640 | 421.2 | 16.032 | 0.49 | 0.06 |
| 1680 | 439.9 | 15.945 | 0.48 | 0.04 |
| 1720 | 437.8 | 15.827 | 0.50 | 0.06 |
| 1760 | 459.3 | 16.031 | 0.45 | 0.09 |
| 1800 | 501.8 | 16.500 | 0.35 | 0.31 |
| 1840 | 532.3 | 17.185 | 0.15 | 1.44 |
| 1880 | 576.3 | 18.145 | 0.07 | 2.44 |
| 1920 | 602.3 | 19.119 | 0.02 | 5.13 |
| 1960 | 626.2 | 20.236 | 0.01 | 10.67 |
| 2000 | 644.6 | 21.168 | 0.01 | 15.95 |
| 2040 | 672.7 | 22.359 | 0.00 | 18.22 |

Read in the same way, the runs give:

| Run | Order lost (K) | Flows (K) |
| --- | --- | --- |
| 1 | 1800 | 1840 |
| 2 | 1800 | 1840 |
| 3 | 1840 | 1880 |

Over 3 independent heating runs the order was lost at 1813 ± 20 K. That error is the runs' scatter, and leaves out the potential's own. It is the standard error of the mean, or half the step between rows if that is larger.

### The crystal beside its own melt

A second copy of the box was melted, and cooled to 1280 K. That melt and the crystal were each followed there for 8 ps at zero pressure. The enthalpy is from the crystal at rest. Errors are from five blocks, and are doubled, since blocks so short are correlated.

|  | Enthalpy (meV/atom) | V (Å³/atom) |
| --- | --- | --- |
| Crystal | 343.6 ± 4.1 | 15.622 ± 0.027 |
| Melt | 450.9 ± 6.0 | 21.213 ± 0.624 |

So the heat of melting at that temperature is 450.9 − 343.6 = 107 ± 7 meV per atom, and the volume changes by 21.213/15.622 − 1 = 36%. A melt that is thick at that temperature may not have had time to settle, which those errors leave out.

A surface takes away the barrier to melting, so such a melt was stacked on a slab of the crystal 46.1 Å thick, cut across the c axis where that leaves the least dipole. That gave 1296 atoms, 78.6 Å long, with two interfaces of 294 Å². Copies settled for 4 ps at each temperature and then ran for 40 ps at zero pressure. Melting takes up heat and freezing gives it out, so the enthalpy shows which side grows. The table has it in meV per atom, from the mean of each run's first three values.

| Time (ps) | 1030 K | 1160 K | 1290 K | 1420 K | 1550 K | 1670 K |
| --- | --- | --- | --- | --- | --- | --- |
| 1 | -1.5 | -2.8 | 0.5 | 4.2 | -6.5 | -4.1 |
| 3 | -1.2 | 0.3 | -1.9 | -0.9 | 2.9 | 5.7 |
| 5 | 2.7 | 2.5 | 1.4 | -3.3 | 3.6 | -1.5 |
| 7 | -3.8 | -6.6 | 1.1 | 8.1 | 6.4 | 11.9 |
| 9 | -3.8 | -5.2 | 2.5 | 7.6 | 8.1 | 16.5 |
| 11 | -10.2 | -7.1 | -0.5 | 7.7 | 6.7 | 20.7 |
| 13 | -0.9 | -9.7 | -1.2 | 14.5 | 5.2 | 15.5 |
| 15 | -4.6 | -4.5 | 4.7 | 17.0 | 14.3 | 27.9 |
| 17 | -8.5 | -11.6 | -0.9 | 9.0 | 6.5 | 30.3 |
| 19 | -5.8 | -4.6 | 2.2 | 17.1 | 11.6 | 27.8 |
| 21 | -9.0 | -5.1 | 6.7 | 8.8 | 12.6 | 37.9 |
| 23 | -12.1 | -4.4 | 1.4 | 19.7 | 10.3 | 42.1 |
| 25 | -10.1 | -10.2 | -3.7 | 20.3 | 16.6 | 40.9 |
| 27 | -15.1 | -16.0 | 0.4 | 23.5 | 16.1 | 39.5 |
| 29 | -10.6 | -10.6 | 4.2 | 30.2 | 23.9 | 42.3 |
| 31 | -13.2 | -12.1 | -1.5 | 26.2 | 29.3 | 49.5 |
| 33 | -17.3 | -8.6 | 5.1 | 24.7 | 28.6 | 54.2 |
| 35 | -15.0 | -5.1 | 8.0 | 27.3 | 20.0 | 48.7 |
| 37 | -18.8 | -9.3 | -1.4 | 28.7 | 21.4 | 51.4 |
| 39 | -20.2 | -4.1 | -1.9 | 29.4 | 32.2 | 51.4 |

The mean of the last three values, over the heat of melting of 107 meV per atom, is the run's rise, which is about the share of the box that melted between those times. It misses what melted sooner, so it can be small in a hot run whose slab has gone. Its error is from the scatter between successive values, taken 1.6 times since they are correlated. The table also gives the share of each element's atoms in the slab that ended within 1.5 Å of where they began, and the share of the melt's atoms within 0.7 Å of the crystal's lattice, carried on beyond its faces, at the start and at the end. A run melts if its rise is over 6% and over twice its error. If instead no element kept 30% of its places, its slab counts as gone, by melting while it settled, provided that a colder run melted. Otherwise it has only left its places, as sliding would do too. It grows if half the melt ends on the lattice, or if the enthalpy fell by 6% and the share on the lattice rose by 10 points, since a cold melt also gives out heat by relaxing.

| T (K) | Rise (%) | O kept (%) | F kept (%) | Mn kept (%) | Sn kept (%) | Melt on the lattice (%) | Verdict |
| --- | --- | --- | --- | --- | --- | --- | --- |
| 1030 | -17 ± 4 | 74 | 69 | 93 | 96 | 6 to 4 | steady |
| 1160 | -6 ± 4 | 75 | 57 | 89 | 91 | 4 to 4 | steady |
| 1290 | 1 ± 4 | 60 | 51 | 84 | 84 | 2 to 3 | steady |
| 1420 | 26 ± 5 | 10 | 17 | 33 | 36 | 6 to 5 | melts |
| 1550 | 23 ± 5 | 2 | 10 | 21 | 20 | 3 to 4 | melts |
| 1670 | 47 ± 5 | 0 | 1 | 1 | 2 | 5 to 6 | melts |

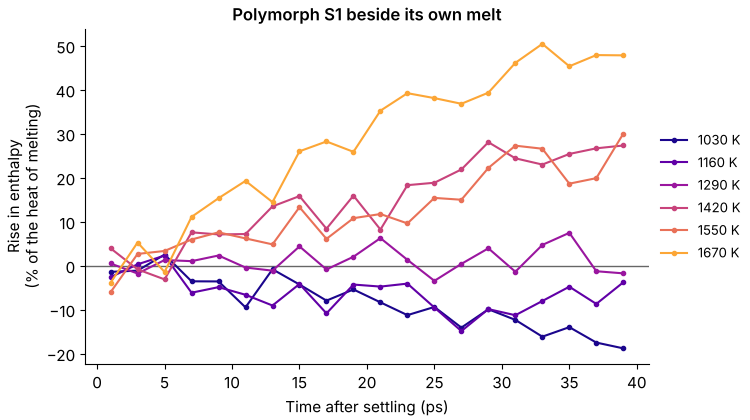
The enthalpy of a box of polymorph S1 and its melt against time, at 6 temperatures, from each run's start and as a share of the heat of melting. A rising line is melting, and a falling one is growth or a relaxing melt. A level line is a slab that neither melts nor grows, or one that has already gone.

Beside its own melt it melted from 1420 K, and at 1290 K did not clearly melt in 40 ps. It was never seen to grow, so the melting point may be well below 1420 K, and below runs in which the slab stood. A complex crystal grows far more slowly than it melts, and a slab this thin can melt a little below the bulk. This is melting to a liquid of the same composition, and a real sample may first split into other compounds, which takes longer than any of these runs.

### Runs at fixed temperatures

Independent runs began from the crystal at rest. Each settled for 10 ps and was measured for 20 ps at zero pressure, and then ran for 20 ps in its mean cell with a weak thermostat, so that the vibrations are undisturbed. The temperatures were chosen from the runs above. The enthalpy is measured from the crystal at rest, and errors are from five blocks.

| T set (K) | T found (K) | Enthalpy (meV/atom) | V (Å³/atom) | a (Å) | b (Å) | c (Å) | α (°) | β (°) | γ (°) |
| --- | --- | --- | --- | --- | --- | --- | --- | --- | --- |
| 300 | 305 | 78.8 ± 0.5 | 15.389 ± 0.009 | 5.979 ± 0.004 | 8.094 ± 0.001 | 11.825 ± 0.010 | 89.89 ± 0.09 | 75.53 ± 0.06 | 90.12 ± 0.07 |
| 550 | 542 | 141.0 ± 0.6 | 15.462 ± 0.012 | 6.026 ± 0.009 | 8.091 ± 0.004 | 11.816 ± 0.024 | 90.10 ± 0.09 | 75.09 ± 0.05 | 89.91 ± 0.08 |
| 800 | 799 | 212.3 ± 1.2 | 15.485 ± 0.015 | 5.997 ± 0.023 | 8.075 ± 0.003 | 11.914 ± 0.046 | 89.92 ± 0.27 | 75.11 ± 0.14 | 90.00 ± 0.18 |
| 1050 | 1036 | 277.6 ± 1.5 | 15.595 ± 0.021 | 6.047 ± 0.019 | 8.052 ± 0.007 | 11.933 ± 0.029 | 89.91 ± 0.08 | 75.12 ± 0.09 | 89.49 ± 0.20 |
| 1300 | 1303 | 353.4 ± 2.1 | 15.711 ± 0.019 | 6.108 ± 0.024 | 8.030 ± 0.006 | 11.912 ± 0.044 | 90.10 ± 0.18 | 75.58 ± 0.26 | 90.26 ± 0.36 |

A run that is still changing shows a drift. These are successive tenths of each measured stretch, as the enthalpy in meV per atom and V in Å³ per atom.

| Tenth | 300 K | 550 K | 800 K | 1050 K | 1300 K |
| --- | --- | --- | --- | --- | --- |
| 1 | 81.1, 15.375 | 141.5, 15.441 | 212.8, 15.568 | 276.3, 15.642 | 359.1, 15.856 |
| 2 | 79.2, 15.397 | 141.5, 15.398 | 214.0, 15.487 | 269.2, 15.642 | 352.8, 15.565 |
| 3 | 78.5, 15.406 | 139.9, 15.430 | 213.4, 15.468 | 282.2, 15.627 | 345.5, 15.615 |
| 4 | 78.4, 15.374 | 141.4, 15.508 | 219.5, 15.537 | 280.4, 15.624 | 347.3, 15.730 |
| 5 | 75.9, 15.385 | 138.9, 15.481 | 215.2, 15.504 | 284.5, 15.491 | 354.1, 15.743 |
| 6 | 78.5, 15.388 | 142.3, 15.504 | 207.5, 15.431 | 274.8, 15.589 | 364.0, 15.705 |
| 7 | 78.3, 15.375 | 138.3, 15.462 | 212.0, 15.521 | 270.7, 15.575 | 353.5, 15.666 |
| 8 | 78.6, 15.351 | 140.3, 15.446 | 207.6, 15.449 | 280.4, 15.524 | 349.5, 15.680 |
| 9 | 78.9, 15.432 | 140.8, 15.484 | 207.4, 15.418 | 281.5, 15.568 | 349.7, 15.731 |
| 10 | 81.0, 15.406 | 145.5, 15.470 | 214.2, 15.465 | 275.5, 15.665 | 358.5, 15.816 |

Straight lines were put through the runs at 300 and 550 K. They take the two coldest runs, and further ones for as long as the framework stands, no element diffuses and the relaxed frame stays within 3 meV per atom of the coldest's (below). A line's slope is Σ (T − T̄) y / Σ (T − T̄)², where T is the temperature found and Σ (T − T̄)² = 28084 K². With y = ln V, the volume's expansion is 0.565/28084 = 20 ± 4 × 10⁻⁶/K. The same for a, b and c gives 33 ± 7, -1 ± 2 and -3 ± 9 × 10⁻⁶/K. With y the enthalpy in meV, the heat capacity is 7369/28084 = 0.2624 meV/K per atom, or 3.04 ± 0.04 k. The errors are from the blocks' errors, or from the points' scatter about the line where that is larger. These are means over that range with classical nuclei, and a classical harmonic crystal has exactly 3 k.

### Whether it survives

The last frame of each run was relaxed at 0 K, cell and all. A crystal that only vibrated returns to its starting energy, one that gathered defects ends above it, and an end below it is a lower structure or distortion that this box can hold. The framework counts as standing if the order's mean over the atoms is over 0.2 and some element's is over 0.3.

| T (K) | O order | F order | Mn order | Sn order | Mean order | Relaxed energy (meV/atom) | Relaxed V (Å³/atom) | Atoms off their sites |
| --- | --- | --- | --- | --- | --- | --- | --- | --- |
| 300 | 0.92 | 0.86 | 0.98 | 0.98 | 0.89 | 0.0 | 15.413 | 0 |
| 550 | 0.84 | 0.76 | 0.95 | 0.96 | 0.82 | 0.8 | 15.385 | 1 O, 3 F |
| 800 | 0.77 | 0.67 | 0.93 | 0.93 | 0.74 | 3.6 | 15.200 | 6 O, 15 F |
| 1050 | 0.69 | 0.55 | 0.90 | 0.89 | 0.64 | 5.0 | 15.106 | 6 O, 18 F |
| 1300 | 0.68 | 0.50 | 0.86 | 0.86 | 0.60 | 6.2 | 15.125 | 7 O, 18 F |

The framework stood for 50 ps at 300, 550, 800, 1050 and 1300 K. Relaxed at 0 K, the last frame from 300 K returned to the starting structure. That from 1300 K ended 6.2 meV per atom above the starting structure, with 25 atoms more than 0.7 Å from any starting site of their element, and 550, 800 and 1050 K gave a higher state too. Most O atoms were at some time over 1 Å from their first site at 550, 800, 1050 and 1300 K, though no D was resolved. Wide swings, groups that turn or tilt, and a few hops can each do that. F changed place at 800, 1050 and 1300 K without travelling far, whether by hops, by groups that turn or by a part that slid.

### Thermal motion

The atoms' paths were followed over the last 40 ps of each run.

The mean squared displacement of O, in Å²:

| Time (ps) | 300 K | 550 K | 800 K | 1050 K | 1300 K |
| --- | --- | --- | --- | --- | --- |
| 0.05 | 0.085 | 0.154 | 0.229 | 0.300 | 0.376 |
| 0.10 | 0.233 | 0.435 | 0.667 | 0.883 | 1.108 |
| 0.15 | 0.328 | 0.639 | 1.020 | 1.363 | 1.712 |
| 0.25 | 0.477 | 0.912 | 1.409 | 1.824 | 2.249 |
| 0.45 | 0.812 | 1.471 | 1.861 | 2.168 | 2.516 |
| 0.75 | 0.672 | 1.366 | 1.729 | 2.060 | 2.416 |
| 1.35 | 0.559 | 1.182 | 1.853 | 2.234 | 2.566 |
| 2.30 | 0.532 | 1.280 | 1.944 | 2.331 | 2.696 |
| 4.00 | 0.587 | 1.392 | 2.016 | 2.405 | 2.816 |
| 6.00 | 0.610 | 1.469 | 2.046 | 2.502 | 3.003 |
| 8.00 | 0.612 | 1.578 | 2.042 | 2.541 | 3.224 |
| 10.00 | 0.592 | 1.575 | 2.002 | 2.522 | 3.352 |
| 12.00 | 0.646 | 1.720 | 2.113 | 2.361 | 3.614 |
| 14.00 | 0.642 | 1.679 | 2.089 | 2.465 | 3.871 |
| 16.00 | 0.707 | 1.822 | 2.123 | 2.537 | 4.616 |

The mean squared displacement of F, in Å²:

| Time (ps) | 300 K | 550 K | 800 K | 1050 K | 1300 K |
| --- | --- | --- | --- | --- | --- |
| 0.05 | 0.055 | 0.096 | 0.143 | 0.189 | 0.234 |
| 0.10 | 0.118 | 0.204 | 0.297 | 0.391 | 0.482 |
| 0.15 | 0.149 | 0.254 | 0.375 | 0.500 | 0.627 |
| 0.25 | 0.183 | 0.302 | 0.455 | 0.616 | 0.795 |
| 0.45 | 0.152 | 0.250 | 0.409 | 0.590 | 0.814 |
| 0.75 | 0.142 | 0.246 | 0.425 | 0.615 | 0.881 |
| 1.35 | 0.151 | 0.248 | 0.473 | 0.723 | 1.034 |
| 2.30 | 0.147 | 0.255 | 0.547 | 0.871 | 1.281 |
| 4.00 | 0.144 | 0.266 | 0.657 | 1.091 | 1.654 |
| 6.00 | 0.148 | 0.273 | 0.763 | 1.293 | 2.062 |
| 8.00 | 0.149 | 0.283 | 0.862 | 1.485 | 2.388 |
| 10.00 | 0.147 | 0.285 | 0.933 | 1.648 | 2.659 |
| 12.00 | 0.149 | 0.288 | 1.012 | 1.785 | 2.853 |
| 14.00 | 0.145 | 0.298 | 1.097 | 1.846 | 2.940 |
| 16.00 | 0.154 | 0.303 | 1.144 | 1.978 | 3.026 |

The mean squared displacement of Mn, in Å²:

| Time (ps) | 300 K | 550 K | 800 K | 1050 K | 1300 K |
| --- | --- | --- | --- | --- | --- |
| 0.05 | 0.025 | 0.044 | 0.067 | 0.091 | 0.112 |
| 0.10 | 0.043 | 0.082 | 0.132 | 0.189 | 0.247 |
| 0.15 | 0.043 | 0.083 | 0.142 | 0.215 | 0.297 |
| 0.25 | 0.069 | 0.124 | 0.194 | 0.277 | 0.372 |
| 0.45 | 0.063 | 0.118 | 0.185 | 0.277 | 0.394 |
| 0.75 | 0.053 | 0.108 | 0.164 | 0.236 | 0.351 |
| 1.35 | 0.056 | 0.099 | 0.164 | 0.245 | 0.341 |
| 2.30 | 0.052 | 0.106 | 0.173 | 0.255 | 0.357 |
| 4.00 | 0.051 | 0.105 | 0.176 | 0.250 | 0.347 |
| 6.00 | 0.052 | 0.102 | 0.163 | 0.228 | 0.356 |
| 8.00 | 0.054 | 0.106 | 0.162 | 0.234 | 0.357 |
| 10.00 | 0.051 | 0.104 | 0.166 | 0.246 | 0.364 |
| 12.00 | 0.054 | 0.096 | 0.163 | 0.239 | 0.342 |
| 14.00 | 0.053 | 0.097 | 0.166 | 0.249 | 0.342 |
| 16.00 | 0.055 | 0.100 | 0.172 | 0.250 | 0.344 |

The mean squared displacement of Sn, in Å²:

| Time (ps) | 300 K | 550 K | 800 K | 1050 K | 1300 K |
| --- | --- | --- | --- | --- | --- |
| 0.05 | 0.011 | 0.019 | 0.028 | 0.038 | 0.047 |
| 0.10 | 0.026 | 0.046 | 0.071 | 0.096 | 0.120 |
| 0.15 | 0.043 | 0.075 | 0.117 | 0.160 | 0.200 |
| 0.25 | 0.059 | 0.107 | 0.169 | 0.239 | 0.311 |
| 0.45 | 0.054 | 0.098 | 0.161 | 0.240 | 0.339 |
| 0.75 | 0.044 | 0.091 | 0.149 | 0.209 | 0.306 |
| 1.35 | 0.048 | 0.084 | 0.151 | 0.226 | 0.303 |
| 2.30 | 0.044 | 0.089 | 0.166 | 0.241 | 0.329 |
| 4.00 | 0.044 | 0.089 | 0.173 | 0.239 | 0.315 |
| 6.00 | 0.047 | 0.087 | 0.161 | 0.233 | 0.325 |
| 8.00 | 0.048 | 0.090 | 0.171 | 0.242 | 0.323 |
| 10.00 | 0.044 | 0.088 | 0.169 | 0.236 | 0.329 |
| 12.00 | 0.048 | 0.082 | 0.173 | 0.238 | 0.313 |
| 14.00 | 0.045 | 0.080 | 0.171 | 0.236 | 0.310 |
| 16.00 | 0.052 | 0.080 | 0.169 | 0.250 | 0.307 |

U is the variance of an atom's position along one direction, for the atoms that kept to one site, with their mean position over each picosecond within 1 Å of it, and B = 8π²U is the thermal factor that diffraction would measure. Their errors are from the scatter among copies of one site, and from how far the run was off its temperature, and are doubled, since the copies don't move independently. The counts and the furthest move compare an atom's mean position in the last picosecond with that in the first, so they leave out vibration and fast turning. D is a sixth of the slope of the mean squared displacement, between a tenth and four tenths of the run. It is resolved if it's over three times its error, from resampling the atoms, and ten atoms went beyond 2 Å, or if it's over twice its error and five went beyond 6 Å. The element then diffuses if two went beyond 6 Å, and otherwise D is an upper limit. Short of that, it changes place if any atom went beyond 2 Å, and strays if over a quarter of its atoms didn't keep to one site. Otherwise it vibrates, off its site if half its atoms ended over 0.5 Å from any.

| T (K) | Element | Atoms | Kept one site | Median from a site (Å) | U (Å²) | B (Å²) | Over 2 Å | Over 6 Å | Furthest (Å) | D (cm²/s) | Verdict |
| --- | --- | --- | --- | --- | --- | --- | --- | --- | --- | --- | --- |
| 300 | O | 48 | 39 | 0.11 | 0.0922 ± 0.0053 | 7.28 ± 0.42 | 0 | 0 | 1.4 | not resolved | vibrates |
| 300 | F | 288 | 288 | 0.06 | 0.0243 ± 0.0009 | 1.92 ± 0.07 | 0 | 0 | 0.2 | not resolved | vibrates |
| 300 | Mn | 48 | 48 | 0.04 | 0.0090 ± 0.0003 | 0.71 ± 0.03 | 0 | 0 | 0.1 | not resolved | vibrates |
| 300 | Sn | 48 | 48 | 0.04 | 0.0077 ± 0.0003 | 0.61 ± 0.02 | 0 | 0 | 0.1 | not resolved | vibrates |
| 550 | O | 48 | 0 | 0.26 | none | none | 1 | 0 | 2.0 | not resolved | changes place |
| 550 | F | 288 | 281 | 0.09 | 0.0409 ± 0.0012 | 3.23 ± 0.10 | 5 | 0 | 2.9 | not resolved | changes place |
| 550 | Mn | 48 | 48 | 0.05 | 0.0170 ± 0.0006 | 1.34 ± 0.05 | 0 | 0 | 0.2 | not resolved | vibrates |
| 550 | Sn | 48 | 48 | 0.05 | 0.0144 ± 0.0007 | 1.14 ± 0.05 | 0 | 0 | 0.5 | not resolved | vibrates |
| 800 | O | 48 | 0 | 0.34 | none | none | 0 | 0 | 1.4 | not resolved | strays |
| 800 | F | 288 | 201 | 0.10 | 0.0650 ± 0.0006 | 5.13 ± 0.05 | 47 | 0 | 4.0 | at most 6.78e-7 ± 1.05e-7 | changes place |
| 800 | Mn | 48 | 48 | 0.07 | 0.0276 ± 0.0004 | 2.18 ± 0.03 | 0 | 0 | 0.2 | not resolved | vibrates |
| 800 | Sn | 48 | 48 | 0.07 | 0.0280 ± 0.0015 | 2.21 ± 0.12 | 0 | 0 | 0.5 | not resolved | vibrates |
| 1050 | O | 48 | 0 | 0.48 | none | none | 0 | 0 | 1.6 | not resolved | strays |
| 1050 | F | 288 | 195 | 0.19 | 0.0867 ± 0.0024 | 6.84 ± 0.19 | 51 | 0 | 4.5 | at most 1.21e-6 ± 1.57e-7 | changes place |
| 1050 | Mn | 48 | 48 | 0.15 | 0.0406 ± 0.0012 | 3.21 ± 0.10 | 0 | 0 | 0.5 | not resolved | vibrates |
| 1050 | Sn | 48 | 48 | 0.15 | 0.0394 ± 0.0020 | 3.11 ± 0.16 | 0 | 0 | 0.7 | not resolved | vibrates |
| 1300 | O | 48 | 0 | 0.38 | none | none | 9 | 0 | 4.8 | not resolved | changes place |
| 1300 | F | 288 | 173 | 0.17 | 0.1112 ± 0.0011 | 8.78 ± 0.09 | 96 | 0 | 4.2 | at most 1.89e-6 ± 1.87e-7 | changes place |
| 1300 | Mn | 48 | 48 | 0.14 | 0.0580 ± 0.0010 | 4.58 ± 0.08 | 0 | 0 | 0.3 | not resolved | vibrates |
| 1300 | Sn | 48 | 48 | 0.11 | 0.0529 ± 0.0013 | 4.18 ± 0.10 | 0 | 0 | 0.6 | not resolved | vibrates |

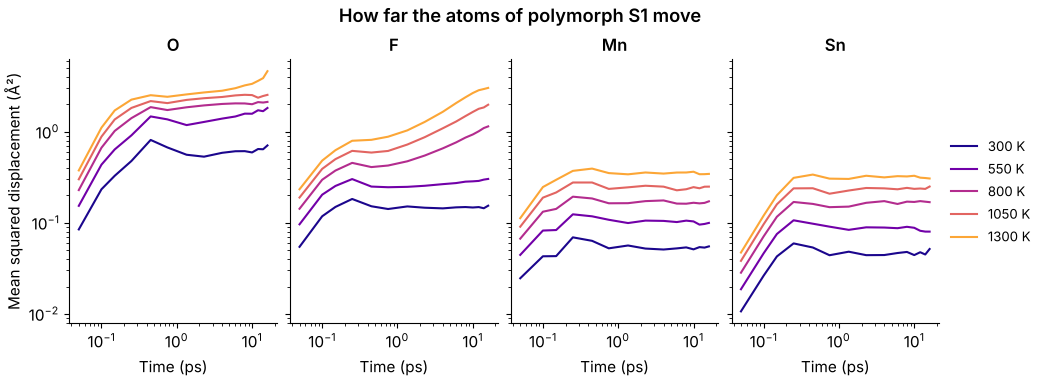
Each element's mean squared displacement against time in polymorph S1, with no defects put in. A level line is bounded motion, such as vibration or a group's turning, and one that keeps rising is hopping, diffusion or the sliding of layers or chains.

### Radial distributions

g(r) is the density of one element's atoms at a distance r from another's, over their mean density. It was gathered in the mean cell in steps of 0.05 Å, and is printed in steps of 0.1 Å from the first that isn't empty.

At 300 K:

| r (Å) | O–O | O–F | O–Mn | O–Sn | F–F | F–Mn | F–Sn | Mn–Mn | Mn–Sn | Sn–Sn |
| --- | --- | --- | --- | --- | --- | --- | --- | --- | --- | --- |
| 1.15 | 30.80 | 0 | 0 | 0 | 0 | 0 | 0 | 0 | 0 | 0 |
| 1.25 | 45.06 | 0 | 0 | 0 | 0 | 0 | 0 | 0 | 0 | 0 |
| 1.35 | 0 | 0 | 0 | 0 | 0 | 0 | 0 | 0 | 0 | 0 |
| 1.45 | 0 | 0 | 0 | 0 | 0 | 0 | 0 | 0 | 0 | 0 |
| 1.55 | 0 | 0 | 0 | 0 | 0 | 0 | 0 | 0 | 0 | 0 |
| 1.65 | 0 | 0 | 0 | 0 | 0 | 0 | 0 | 0 | 0 | 0 |
| 1.75 | 0 | 0 | 0 | 0 | 0 | 0 | 0 | 0 | 0 | 0 |
| 1.85 | 0 | 0 | 0 | 0 | 0 | 0.01 | 1.63 | 0 | 0 | 0 |
| 1.95 | 0 | 0 | 0 | 0 | 0 | 0.95 | 22.97 | 0 | 0 | 0 |
| 2.05 | 0 | 0 | 0 | 0 | 0 | 9.65 | 4.10 | 0 | 0 | 0 |
| 2.15 | 0 | 0 | 0 | 0 | 0 | 10.43 | 0.01 | 0 | 0 | 0 |
| 2.25 | 0 | 0.01 | 0 | 0 | 0 | 3.05 | 0 | 0 | 0 | 0 |
| 2.35 | 0 | 0.08 | 0 | 0 | 0.07 | 0.38 | 0 | 0 | 0 | 0 |
| 2.45 | 0 | 0.44 | 0 | 0 | 0.31 | 0.04 | 0 | 0 | 0 | 0 |
| 2.55 | 0 | 1.30 | 0 | 0 | 0.70 | 0 | 0 | 0 | 0 | 0 |
| 2.65 | 0 | 2.07 | 0 | 0 | 2.17 | 0 | 0 | 0 | 0 | 0 |
| 2.75 | 0 | 2.44 | 0.01 | 0 | 3.80 | 0 | 0 | 0 | 0 | 0 |
| 2.85 | 0 | 2.27 | 0.01 | 0 | 3.74 | 0 | 0 | 0 | 0 | 0 |
| 2.95 | 0.01 | 1.90 | 0.02 | 0 | 2.63 | 0 | 0 | 0 | 0 | 0 |
| 3.05 | 0 | 1.69 | 0.05 | 0 | 1.80 | 0 | 0 | 0 | 0 | 0 |
| 3.15 | 0.03 | 1.54 | 0.15 | 0.04 | 1.19 | 0 | 0 | 0 | 0.48 | 0 |
| 3.25 | 0 | 1.41 | 0.36 | 0.16 | 0.70 | 0 | 0 | 0 | 2.55 | 0 |
| 3.35 | 0.05 | 1.39 | 0.72 | 0.44 | 0.38 | 0 | 0 | 0 | 1.82 | 0 |
| 3.45 | 0.11 | 1.34 | 1.37 | 0.93 | 0.28 | 0.01 | 0 | 0 | 0.24 | 0 |
| 3.55 | 0.32 | 1.27 | 2.24 | 1.89 | 0.26 | 0.04 | 0.01 | 0 | 0.01 | 0 |
| 3.65 | 0.58 | 1.13 | 2.85 | 2.84 | 0.28 | 0.11 | 0.06 | 0 | 0 | 0 |
| 3.75 | 1.59 | 1.02 | 3.27 | 3.67 | 0.36 | 0.23 | 0.16 | 0 | 0.02 | 0 |
| 3.85 | 2.09 | 0.98 | 3.64 | 4.08 | 0.92 | 0.30 | 0.25 | 0 | 0.70 | 0 |
| 3.95 | 2.99 | 0.90 | 3.14 | 3.73 | 1.11 | 0.37 | 0.30 | 0 | 8.58 | 0 |
| 4.05 | 3.76 | 0.79 | 3.04 | 3.66 | 0.70 | 0.45 | 0.36 | 0 | 16.81 | 0 |
| 4.15 | 3.70 | 0.70 | 2.75 | 3.02 | 0.89 | 0.81 | 0.53 | 0 | 6.82 | 0 |
| 4.25 | 3.32 | 0.67 | 2.46 | 2.61 | 0.88 | 1.67 | 1.04 | 0 | 0.70 | 0 |
| 4.35 | 2.58 | 0.64 | 2.16 | 2.08 | 0.62 | 2.83 | 1.99 | 0 | 0.03 | 0 |
| 4.45 | 1.87 | 0.72 | 1.87 | 1.82 | 0.52 | 3.82 | 2.93 | 0 | 0 | 0 |
| 4.55 | 1.11 | 0.86 | 1.53 | 1.16 | 0.58 | 3.82 | 3.45 | 0 | 0 | 0 |
| 4.65 | 0.62 | 1.01 | 1.08 | 0.87 | 0.78 | 2.89 | 3.17 | 0 | 0 | 0 |
| 4.75 | 0.42 | 1.03 | 0.82 | 0.69 | 1.03 | 1.73 | 2.48 | 0 | 0 | 0 |
| 4.85 | 0.16 | 1.03 | 0.58 | 0.55 | 1.28 | 0.89 | 1.67 | 0.02 | 0 | 0.02 |
| 4.95 | 0.11 | 1.03 | 0.57 | 0.46 | 1.46 | 0.42 | 1.06 | 0.11 | 0 | 0.12 |
| 5.05 | 0.07 | 1.08 | 0.50 | 0.44 | 1.53 | 0.26 | 0.51 | 0.54 | 0 | 0.49 |
| 5.15 | 0.02 | 1.21 | 0.42 | 0.42 | 1.48 | 0.17 | 0.20 | 1.15 | 0 | 1.35 |
| 5.25 | 0.02 | 1.28 | 0.38 | 0.37 | 1.34 | 0.10 | 0.07 | 1.69 | 0 | 1.54 |
| 5.35 | 0.03 | 1.36 | 0.38 | 0.35 | 1.16 | 0.05 | 0.04 | 1.81 | 0 | 1.48 |
| 5.45 | 0.15 | 1.32 | 0.32 | 0.32 | 1.04 | 0.07 | 0.09 | 2.05 | 0 | 1.78 |
| 5.55 | 0.31 | 1.20 | 0.32 | 0.31 | 1.07 | 0.18 | 0.20 | 3.52 | 0 | 3.41 |
| 5.65 | 0.62 | 1.08 | 0.24 | 0.24 | 1.12 | 0.33 | 0.38 | 5.72 | 0 | 6.21 |
| 5.75 | 0.95 | 0.99 | 0.18 | 0.19 | 1.11 | 0.50 | 0.58 | 6.88 | 0 | 7.41 |
| 5.85 | 1.42 | 0.87 | 0.15 | 0.18 | 0.98 | 0.99 | 0.86 | 4.89 | 0 | 4.81 |
| 5.95 | 1.66 | 0.85 | 0.10 | 0.11 | 0.85 | 1.89 | 1.31 | 2.99 | 0 | 2.87 |

At 550 K:

| r (Å) | O–O | O–F | O–Mn | O–Sn | F–F | F–Mn | F–Sn | Mn–Mn | Mn–Sn | Sn–Sn |
| --- | --- | --- | --- | --- | --- | --- | --- | --- | --- | --- |
| 1.15 | 33.24 | 0 | 0 | 0 | 0 | 0 | 0 | 0 | 0 | 0 |
| 1.25 | 42.86 | 0 | 0 | 0 | 0 | 0 | 0 | 0 | 0 | 0 |
| 1.35 | 0 | 0 | 0 | 0 | 0 | 0 | 0 | 0 | 0 | 0 |
| 1.45 | 0 | 0 | 0 | 0 | 0 | 0 | 0 | 0 | 0 | 0 |
| 1.55 | 0 | 0 | 0 | 0 | 0 | 0 | 0 | 0 | 0 | 0 |
| 1.65 | 0 | 0 | 0 | 0 | 0 | 0 | 0 | 0 | 0 | 0 |
| 1.75 | 0 | 0 | 0 | 0 | 0 | 0 | 0 | 0 | 0 | 0 |
| 1.85 | 0 | 0 | 0 | 0 | 0 | 0.08 | 3.18 | 0 | 0 | 0 |
| 1.95 | 0 | 0 | 0 | 0 | 0 | 1.95 | 18.54 | 0 | 0 | 0 |
| 2.05 | 0 | 0 | 0 | 0 | 0 | 7.86 | 6.63 | 0 | 0 | 0 |
| 2.15 | 0 | 0.01 | 0 | 0 | 0 | 8.73 | 0.32 | 0 | 0 | 0 |
| 2.25 | 0 | 0.04 | 0 | 0 | 0.02 | 4.07 | 0.01 | 0 | 0 | 0 |
| 2.35 | 0 | 0.26 | 0.01 | 0 | 0.14 | 1.22 | 0 | 0 | 0 | 0 |
| 2.45 | 0 | 0.72 | 0 | 0 | 0.49 | 0.28 | 0 | 0 | 0 | 0 |
| 2.55 | 0.01 | 1.38 | 0 | 0 | 1.16 | 0.05 | 0 | 0 | 0 | 0 |
| 2.65 | 0.01 | 1.86 | 0.01 | 0 | 2.33 | 0.02 | 0 | 0 | 0 | 0 |
| 2.75 | 0.01 | 2.06 | 0.03 | 0 | 3.17 | 0.01 | 0 | 0 | 0 | 0 |
| 2.85 | 0.07 | 2.12 | 0.07 | 0.01 | 3.13 | 0 | 0 | 0 | 0 | 0 |
| 2.95 | 0.08 | 1.92 | 0.18 | 0.05 | 2.55 | 0 | 0 | 0 | 0 | 0 |
| 3.05 | 0.06 | 1.79 | 0.29 | 0.10 | 1.76 | 0 | 0 | 0 | 0.04 | 0 |
| 3.15 | 0.20 | 1.61 | 0.54 | 0.26 | 1.20 | 0 | 0 | 0 | 0.44 | 0 |
| 3.25 | 0.30 | 1.49 | 0.66 | 0.56 | 0.83 | 0 | 0 | 0 | 1.79 | 0 |
| 3.35 | 0.40 | 1.31 | 1.11 | 0.91 | 0.58 | 0.01 | 0.01 | 0 | 1.96 | 0 |
| 3.45 | 0.60 | 1.24 | 1.62 | 1.39 | 0.43 | 0.03 | 0.02 | 0 | 0.64 | 0 |
| 3.55 | 0.80 | 1.15 | 2.02 | 1.94 | 0.36 | 0.07 | 0.04 | 0 | 0.13 | 0 |
| 3.65 | 1.17 | 1.07 | 2.55 | 2.47 | 0.37 | 0.13 | 0.08 | 0 | 0.04 | 0 |
| 3.75 | 1.54 | 0.99 | 2.70 | 3.19 | 0.45 | 0.21 | 0.15 | 0 | 0.23 | 0 |
| 3.85 | 1.76 | 0.95 | 3.21 | 3.23 | 0.86 | 0.35 | 0.27 | 0 | 2.16 | 0 |
| 3.95 | 2.24 | 0.87 | 2.93 | 3.11 | 1.00 | 0.51 | 0.37 | 0 | 8.67 | 0 |
| 4.05 | 2.49 | 0.79 | 2.60 | 3.41 | 0.73 | 0.75 | 0.55 | 0 | 12.73 | 0 |
| 4.15 | 2.47 | 0.72 | 2.52 | 2.88 | 0.79 | 1.24 | 0.86 | 0 | 7.47 | 0 |
| 4.25 | 2.42 | 0.72 | 2.30 | 2.45 | 0.80 | 1.85 | 1.31 | 0 | 2.10 | 0 |
| 4.35 | 2.25 | 0.70 | 2.01 | 2.10 | 0.75 | 2.57 | 1.94 | 0 | 0.35 | 0 |
| 4.45 | 1.87 | 0.79 | 1.82 | 1.63 | 0.71 | 2.95 | 2.54 | 0 | 0.04 | 0 |
| 4.55 | 1.49 | 0.85 | 1.50 | 1.29 | 0.74 | 3.05 | 2.76 | 0 | 0 | 0 |
| 4.65 | 1.04 | 0.95 | 1.28 | 1.13 | 0.87 | 2.67 | 2.66 | 0 | 0 | 0.01 |
| 4.75 | 0.75 | 1.01 | 0.97 | 0.83 | 1.00 | 1.89 | 2.28 | 0.01 | 0 | 0.03 |
| 4.85 | 0.55 | 1.08 | 0.82 | 0.79 | 1.13 | 1.22 | 1.74 | 0.07 | 0 | 0.05 |
| 4.95 | 0.44 | 1.14 | 0.69 | 0.60 | 1.24 | 0.67 | 1.19 | 0.28 | 0 | 0.23 |
| 5.05 | 0.29 | 1.17 | 0.55 | 0.51 | 1.32 | 0.38 | 0.78 | 0.67 | 0 | 0.60 |
| 5.15 | 0.20 | 1.22 | 0.52 | 0.52 | 1.33 | 0.22 | 0.44 | 1.12 | 0 | 1.08 |
| 5.25 | 0.18 | 1.25 | 0.40 | 0.37 | 1.29 | 0.18 | 0.25 | 1.73 | 0 | 1.68 |
| 5.35 | 0.21 | 1.21 | 0.33 | 0.32 | 1.22 | 0.16 | 0.19 | 2.14 | 0 | 1.99 |
| 5.45 | 0.27 | 1.23 | 0.30 | 0.31 | 1.19 | 0.19 | 0.22 | 2.54 | 0 | 2.56 |
| 5.55 | 0.47 | 1.13 | 0.25 | 0.26 | 1.15 | 0.30 | 0.32 | 3.85 | 0 | 3.58 |
| 5.65 | 0.59 | 1.06 | 0.27 | 0.22 | 1.11 | 0.42 | 0.47 | 4.81 | 0 | 5.14 |
| 5.75 | 0.82 | 1.00 | 0.19 | 0.22 | 1.04 | 0.62 | 0.65 | 5.08 | 0 | 5.45 |
| 5.85 | 1.10 | 0.96 | 0.15 | 0.17 | 0.97 | 1.07 | 0.91 | 4.41 | 0 | 4.69 |
| 5.95 | 1.17 | 0.91 | 0.17 | 0.18 | 0.91 | 1.63 | 1.27 | 3.30 | 0 | 3.12 |

At 800 K:

| r (Å) | O–O | O–F | O–Mn | O–Sn | F–F | F–Mn | F–Sn | Mn–Mn | Mn–Sn | Sn–Sn |
| --- | --- | --- | --- | --- | --- | --- | --- | --- | --- | --- |
| 1.15 | 32.77 | 0 | 0 | 0 | 0 | 0 | 0 | 0 | 0 | 0 |
| 1.25 | 43.33 | 0 | 0 | 0 | 0 | 0 | 0 | 0 | 0 | 0 |
| 1.35 | 0 | 0 | 0 | 0 | 0 | 0 | 0 | 0 | 0 | 0 |
| 1.45 | 0 | 0 | 0 | 0 | 0 | 0 | 0 | 0 | 0 | 0 |
| 1.55 | 0 | 0 | 0 | 0 | 0 | 0 | 0 | 0 | 0 | 0 |
| 1.65 | 0 | 0 | 0 | 0 | 0 | 0 | 0 | 0 | 0 | 0 |
| 1.75 | 0 | 0 | 0 | 0 | 0 | 0 | 0.07 | 0 | 0 | 0 |
| 1.85 | 0 | 0 | 0 | 0 | 0 | 0.28 | 4.40 | 0 | 0 | 0 |
| 1.95 | 0 | 0 | 0 | 0 | 0 | 2.70 | 15.67 | 0 | 0 | 0 |
| 2.05 | 0 | 0 | 0 | 0 | 0 | 6.99 | 7.49 | 0 | 0 | 0 |
| 2.15 | 0 | 0.03 | 0.01 | 0 | 0.01 | 6.89 | 0.95 | 0 | 0 | 0 |
| 2.25 | 0.02 | 0.14 | 0 | 0 | 0.05 | 3.98 | 0.05 | 0 | 0 | 0 |
| 2.35 | 0.08 | 0.42 | 0.06 | 0 | 0.25 | 1.74 | 0 | 0 | 0 | 0 |
| 2.45 | 0.12 | 0.86 | 0.01 | 0 | 0.72 | 0.76 | 0 | 0 | 0 | 0 |
| 2.55 | 0.20 | 1.27 | 0.14 | 0 | 1.46 | 0.27 | 0 | 0 | 0 | 0 |
| 2.65 | 0.28 | 1.65 | 0.18 | 0 | 2.33 | 0.11 | 0 | 0 | 0 | 0 |
| 2.75 | 0.32 | 1.79 | 0.16 | 0.01 | 2.86 | 0.07 | 0 | 0 | 0 | 0 |
| 2.85 | 0.41 | 1.80 | 0.29 | 0.06 | 2.76 | 0.04 | 0.01 | 0 | 0 | 0 |
| 2.95 | 0.50 | 1.68 | 0.43 | 0.06 | 2.29 | 0.03 | 0.02 | 0 | 0.01 | 0 |
| 3.05 | 0.74 | 1.68 | 0.54 | 0.22 | 1.69 | 0.02 | 0.01 | 0 | 0.06 | 0 |
| 3.15 | 0.76 | 1.55 | 0.82 | 0.41 | 1.22 | 0.01 | 0.02 | 0 | 0.34 | 0 |
| 3.25 | 0.75 | 1.41 | 1.20 | 0.59 | 0.89 | 0.03 | 0.02 | 0 | 1.04 | 0 |
| 3.35 | 0.95 | 1.32 | 1.35 | 0.95 | 0.66 | 0.05 | 0.03 | 0 | 1.33 | 0 |
| 3.45 | 1.06 | 1.26 | 1.43 | 1.52 | 0.53 | 0.06 | 0.04 | 0 | 1.10 | 0 |
| 3.55 | 1.13 | 1.21 | 1.83 | 2.00 | 0.47 | 0.12 | 0.08 | 0 | 0.52 | 0 |
| 3.65 | 1.03 | 1.12 | 1.95 | 2.23 | 0.44 | 0.17 | 0.11 | 0 | 0.43 | 0 |
| 3.75 | 1.31 | 1.05 | 2.44 | 2.64 | 0.56 | 0.27 | 0.20 | 0 | 1.05 | 0 |
| 3.85 | 1.23 | 0.97 | 2.40 | 2.85 | 0.86 | 0.50 | 0.31 | 0 | 3.90 | 0 |
| 3.95 | 1.63 | 0.87 | 2.44 | 2.81 | 0.95 | 0.69 | 0.46 | 0 | 8.55 | 0 |
| 4.05 | 1.53 | 0.85 | 2.44 | 2.78 | 0.80 | 1.04 | 0.73 | 0 | 9.89 | 0 |
| 4.15 | 1.84 | 0.80 | 2.14 | 2.69 | 0.75 | 1.44 | 1.09 | 0 | 6.48 | 0 |
| 4.25 | 1.72 | 0.78 | 2.24 | 2.29 | 0.78 | 1.91 | 1.50 | 0 | 2.86 | 0 |
| 4.35 | 1.51 | 0.79 | 1.95 | 2.01 | 0.79 | 2.30 | 1.95 | 0 | 0.82 | 0 |
| 4.45 | 1.43 | 0.82 | 1.59 | 1.77 | 0.79 | 2.54 | 2.21 | 0 | 0.26 | 0.01 |
| 4.55 | 1.20 | 0.84 | 1.51 | 1.55 | 0.83 | 2.54 | 2.36 | 0 | 0.08 | 0.01 |
| 4.65 | 1.23 | 0.91 | 1.35 | 1.30 | 0.90 | 2.26 | 2.27 | 0 | 0.02 | 0.03 |
| 4.75 | 0.99 | 0.97 | 1.13 | 1.05 | 0.98 | 1.77 | 1.95 | 0.03 | 0.01 | 0.07 |
| 4.85 | 0.85 | 1.03 | 0.90 | 0.91 | 1.07 | 1.31 | 1.61 | 0.14 | 0 | 0.17 |
| 4.95 | 0.74 | 1.09 | 0.94 | 0.70 | 1.14 | 0.88 | 1.20 | 0.33 | 0 | 0.32 |
| 5.05 | 0.67 | 1.12 | 0.83 | 0.63 | 1.19 | 0.55 | 0.88 | 0.64 | 0 | 0.66 |
| 5.15 | 0.62 | 1.20 | 0.60 | 0.55 | 1.22 | 0.36 | 0.59 | 1.12 | 0 | 1.03 |
| 5.25 | 0.66 | 1.18 | 0.45 | 0.42 | 1.23 | 0.29 | 0.45 | 1.57 | 0 | 1.46 |
| 5.35 | 0.67 | 1.18 | 0.43 | 0.35 | 1.21 | 0.26 | 0.40 | 2.31 | 0 | 2.23 |
| 5.45 | 0.69 | 1.13 | 0.39 | 0.30 | 1.19 | 0.29 | 0.40 | 3.15 | 0 | 3.12 |
| 5.55 | 0.76 | 1.13 | 0.30 | 0.30 | 1.17 | 0.36 | 0.47 | 4.18 | 0 | 4.15 |
| 5.65 | 0.82 | 1.09 | 0.27 | 0.28 | 1.12 | 0.50 | 0.61 | 4.62 | 0 | 4.93 |
| 5.75 | 0.77 | 1.03 | 0.24 | 0.24 | 1.07 | 0.78 | 0.75 | 4.59 | 0 | 4.99 |
| 5.85 | 0.91 | 0.98 | 0.23 | 0.29 | 1.01 | 1.18 | 0.95 | 3.98 | 0.01 | 4.08 |
| 5.95 | 0.90 | 1.02 | 0.23 | 0.27 | 0.97 | 1.51 | 1.29 | 3.17 | 0.01 | 3.03 |

At 1050 K:

| r (Å) | O–O | O–F | O–Mn | O–Sn | F–F | F–Mn | F–Sn | Mn–Mn | Mn–Sn | Sn–Sn |
| --- | --- | --- | --- | --- | --- | --- | --- | --- | --- | --- |
| 1.15 | 33.93 | 0 | 0 | 0 | 0 | 0 | 0 | 0 | 0 | 0 |
| 1.25 | 40.52 | 0 | 0 | 0 | 0 | 0 | 0 | 0 | 0 | 0 |
| 1.35 | 1.96 | 0 | 0 | 0 | 0 | 0 | 0 | 0 | 0 | 0 |
| 1.45 | 0 | 0 | 0 | 0 | 0 | 0 | 0 | 0 | 0 | 0 |
| 1.55 | 0 | 0 | 0 | 0 | 0 | 0 | 0 | 0 | 0 | 0 |
| 1.65 | 0 | 0 | 0 | 0 | 0 | 0 | 0 | 0 | 0 | 0 |
| 1.75 | 0 | 0 | 0 | 0 | 0 | 0.03 | 0.23 | 0 | 0 | 0 |
| 1.85 | 0 | 0 | 0 | 0 | 0 | 0.62 | 5.10 | 0 | 0 | 0 |
| 1.95 | 0 | 0 | 0 | 0 | 0 | 3.34 | 13.47 | 0 | 0 | 0 |
| 2.05 | 0 | 0.01 | 0.01 | 0 | 0 | 6.07 | 7.78 | 0 | 0 | 0 |
| 2.15 | 0.02 | 0.06 | 0 | 0 | 0.02 | 5.56 | 1.77 | 0 | 0 | 0 |
| 2.25 | 0.02 | 0.22 | 0.03 | 0 | 0.13 | 3.80 | 0.25 | 0 | 0 | 0 |
| 2.35 | 0.15 | 0.47 | 0.05 | 0 | 0.39 | 2.08 | 0.03 | 0 | 0 | 0 |
| 2.45 | 0.12 | 0.82 | 0.10 | 0 | 0.97 | 1.03 | 0 | 0 | 0 | 0 |
| 2.55 | 0.26 | 1.14 | 0.17 | 0 | 1.65 | 0.48 | 0 | 0 | 0 | 0 |
| 2.65 | 0.41 | 1.45 | 0.23 | 0 | 2.19 | 0.27 | 0 | 0 | 0 | 0 |
| 2.75 | 0.55 | 1.56 | 0.31 | 0.03 | 2.52 | 0.13 | 0.01 | 0 | 0 | 0 |
| 2.85 | 0.52 | 1.64 | 0.41 | 0.06 | 2.45 | 0.08 | 0.01 | 0 | 0 | 0 |
| 2.95 | 0.76 | 1.57 | 0.52 | 0.10 | 2.12 | 0.06 | 0.02 | 0 | 0 | 0 |
| 3.05 | 0.75 | 1.52 | 0.72 | 0.21 | 1.64 | 0.05 | 0.02 | 0 | 0.07 | 0 |
| 3.15 | 0.94 | 1.47 | 1.04 | 0.44 | 1.27 | 0.06 | 0.03 | 0 | 0.26 | 0 |
| 3.25 | 1.09 | 1.40 | 1.08 | 0.72 | 0.97 | 0.06 | 0.04 | 0 | 0.76 | 0 |
| 3.35 | 1.06 | 1.34 | 1.19 | 1.02 | 0.76 | 0.09 | 0.05 | 0 | 1.09 | 0 |
| 3.45 | 1.20 | 1.27 | 1.47 | 1.39 | 0.63 | 0.11 | 0.07 | 0 | 0.94 | 0 |
| 3.55 | 1.01 | 1.22 | 1.62 | 1.64 | 0.54 | 0.17 | 0.11 | 0 | 0.84 | 0 |
| 3.65 | 1.21 | 1.21 | 1.82 | 2.05 | 0.53 | 0.28 | 0.18 | 0 | 0.90 | 0 |
| 3.75 | 1.40 | 1.11 | 1.94 | 2.47 | 0.63 | 0.41 | 0.28 | 0 | 1.89 | 0 |
| 3.85 | 1.59 | 1.04 | 2.21 | 2.50 | 0.87 | 0.60 | 0.40 | 0 | 4.57 | 0 |
| 3.95 | 1.37 | 0.94 | 2.21 | 2.46 | 0.93 | 0.85 | 0.61 | 0 | 7.89 | 0 |
| 4.05 | 1.37 | 0.91 | 2.22 | 2.46 | 0.86 | 1.19 | 0.86 | 0 | 8.20 | 0 |
| 4.15 | 1.52 | 0.86 | 2.16 | 2.50 | 0.78 | 1.45 | 1.20 | 0 | 5.97 | 0 |
| 4.25 | 1.40 | 0.83 | 2.04 | 2.22 | 0.78 | 1.81 | 1.49 | 0 | 3.14 | 0 |
| 4.35 | 1.30 | 0.83 | 1.79 | 2.09 | 0.80 | 2.09 | 1.80 | 0 | 1.47 | 0.01 |
| 4.45 | 1.32 | 0.79 | 1.75 | 1.91 | 0.81 | 2.20 | 1.96 | 0.02 | 0.46 | 0.02 |
| 4.55 | 1.26 | 0.85 | 1.48 | 1.65 | 0.84 | 2.19 | 2.06 | 0.03 | 0.24 | 0.07 |
| 4.65 | 0.96 | 0.90 | 1.46 | 1.45 | 0.90 | 2.03 | 1.94 | 0.04 | 0.08 | 0.07 |
| 4.75 | 1.01 | 0.96 | 1.27 | 1.32 | 0.96 | 1.69 | 1.70 | 0.09 | 0.05 | 0.13 |
| 4.85 | 0.96 | 0.99 | 1.16 | 0.96 | 1.02 | 1.33 | 1.52 | 0.21 | 0.02 | 0.32 |
| 4.95 | 0.92 | 1.03 | 0.98 | 0.82 | 1.07 | 0.98 | 1.26 | 0.43 | 0.01 | 0.47 |
| 5.05 | 0.80 | 1.09 | 0.81 | 0.73 | 1.10 | 0.73 | 1.01 | 0.73 | 0.01 | 0.70 |
| 5.15 | 0.73 | 1.13 | 0.69 | 0.68 | 1.16 | 0.54 | 0.76 | 1.31 | 0 | 1.22 |
| 5.25 | 0.69 | 1.10 | 0.62 | 0.50 | 1.17 | 0.41 | 0.63 | 1.68 | 0 | 1.79 |
| 5.35 | 0.70 | 1.12 | 0.47 | 0.40 | 1.18 | 0.37 | 0.55 | 2.52 | 0 | 2.31 |
| 5.45 | 0.75 | 1.13 | 0.46 | 0.40 | 1.17 | 0.41 | 0.57 | 3.29 | 0 | 3.23 |
| 5.55 | 0.70 | 1.11 | 0.37 | 0.38 | 1.17 | 0.46 | 0.59 | 3.87 | 0 | 3.86 |
| 5.65 | 0.88 | 1.10 | 0.30 | 0.31 | 1.14 | 0.61 | 0.68 | 4.01 | 0 | 4.29 |
| 5.75 | 0.81 | 1.06 | 0.27 | 0.26 | 1.08 | 0.83 | 0.79 | 4.04 | 0.01 | 4.22 |
| 5.85 | 0.83 | 1.03 | 0.32 | 0.32 | 1.07 | 1.12 | 0.97 | 3.57 | 0.03 | 3.78 |
| 5.95 | 0.85 | 0.99 | 0.28 | 0.35 | 1.03 | 1.34 | 1.22 | 2.87 | 0.05 | 2.85 |

At 1300 K:

| r (Å) | O–O | O–F | O–Mn | O–Sn | F–F | F–Mn | F–Sn | Mn–Mn | Mn–Sn | Sn–Sn |
| --- | --- | --- | --- | --- | --- | --- | --- | --- | --- | --- |
| 1.15 | 34.19 | 0 | 0 | 0 | 0 | 0 | 0 | 0 | 0 | 0 |
| 1.25 | 40.25 | 0 | 0 | 0 | 0 | 0 | 0 | 0 | 0 | 0 |
| 1.35 | 2.35 | 0 | 0 | 0 | 0 | 0 | 0 | 0 | 0 | 0 |
| 1.45 | 0 | 0 | 0 | 0 | 0 | 0 | 0 | 0 | 0 | 0 |
| 1.55 | 0 | 0 | 0 | 0 | 0 | 0 | 0 | 0 | 0 | 0 |
| 1.65 | 0 | 0 | 0 | 0 | 0 | 0 | 0 | 0 | 0 | 0 |
| 1.75 | 0 | 0 | 0 | 0 | 0 | 0.06 | 0.28 | 0 | 0 | 0 |
| 1.85 | 0 | 0 | 0 | 0 | 0 | 0.97 | 5.32 | 0 | 0 | 0 |
| 1.95 | 0 | 0 | 0.01 | 0 | 0 | 3.43 | 12.57 | 0 | 0 | 0 |
| 2.05 | 0 | 0.02 | 0 | 0 | 0.01 | 5.43 | 7.79 | 0 | 0 | 0 |
| 2.15 | 0.08 | 0.09 | 0.02 | 0 | 0.04 | 5.20 | 2.28 | 0 | 0 | 0 |
| 2.25 | 0.09 | 0.26 | 0.07 | 0 | 0.17 | 3.45 | 0.39 | 0 | 0 | 0 |
| 2.35 | 0.27 | 0.53 | 0.07 | 0 | 0.52 | 2.00 | 0.08 | 0 | 0 | 0 |
| 2.45 | 0.26 | 0.78 | 0.14 | 0 | 1.05 | 1.16 | 0.01 | 0 | 0 | 0 |
| 2.55 | 0.45 | 1.14 | 0.21 | 0 | 1.68 | 0.67 | 0 | 0 | 0 | 0 |
| 2.65 | 0.47 | 1.33 | 0.24 | 0 | 2.16 | 0.38 | 0 | 0 | 0 | 0 |
| 2.75 | 0.60 | 1.53 | 0.29 | 0.02 | 2.34 | 0.26 | 0.01 | 0 | 0 | 0 |
| 2.85 | 0.75 | 1.43 | 0.44 | 0.04 | 2.33 | 0.14 | 0.02 | 0 | 0 | 0 |
| 2.95 | 0.89 | 1.48 | 0.53 | 0.14 | 2.01 | 0.13 | 0.02 | 0 | 0.02 | 0 |
| 3.05 | 0.99 | 1.54 | 0.72 | 0.28 | 1.64 | 0.10 | 0.03 | 0 | 0.04 | 0 |
| 3.15 | 0.92 | 1.39 | 0.86 | 0.44 | 1.26 | 0.09 | 0.04 | 0 | 0.18 | 0 |
| 3.25 | 1.13 | 1.32 | 1.15 | 0.67 | 1.00 | 0.11 | 0.04 | 0 | 0.57 | 0 |
| 3.35 | 1.09 | 1.31 | 1.15 | 0.92 | 0.78 | 0.14 | 0.07 | 0 | 0.82 | 0 |
| 3.45 | 1.11 | 1.24 | 1.33 | 1.41 | 0.67 | 0.16 | 0.10 | 0 | 0.92 | 0 |
| 3.55 | 1.33 | 1.23 | 1.58 | 1.54 | 0.60 | 0.25 | 0.14 | 0 | 1.00 | 0 |
| 3.65 | 1.36 | 1.22 | 1.79 | 1.78 | 0.58 | 0.34 | 0.19 | 0 | 1.35 | 0 |
| 3.75 | 1.31 | 1.14 | 1.99 | 2.19 | 0.70 | 0.47 | 0.32 | 0.01 | 2.64 | 0 |
| 3.85 | 1.27 | 1.08 | 2.03 | 2.42 | 0.89 | 0.69 | 0.47 | 0 | 4.88 | 0 |
| 3.95 | 1.33 | 1.01 | 1.95 | 2.48 | 0.96 | 0.89 | 0.70 | 0 | 7.25 | 0 |
| 4.05 | 1.58 | 0.94 | 2.06 | 2.30 | 0.85 | 1.23 | 0.90 | 0.01 | 7.42 | 0 |
| 4.15 | 1.23 | 0.89 | 2.21 | 2.46 | 0.78 | 1.44 | 1.21 | 0 | 5.46 | 0.01 |
| 4.25 | 1.28 | 0.85 | 1.90 | 2.25 | 0.77 | 1.77 | 1.47 | 0.01 | 3.10 | 0.01 |
| 4.35 | 1.09 | 0.85 | 1.89 | 2.10 | 0.78 | 1.91 | 1.70 | 0.01 | 1.57 | 0.03 |
| 4.45 | 1.17 | 0.85 | 1.70 | 2.00 | 0.82 | 2.01 | 1.83 | 0.05 | 0.81 | 0.03 |
| 4.55 | 1.13 | 0.83 | 1.66 | 1.72 | 0.85 | 1.96 | 1.82 | 0.06 | 0.43 | 0.05 |
| 4.65 | 1.02 | 0.91 | 1.39 | 1.40 | 0.91 | 1.90 | 1.82 | 0.10 | 0.23 | 0.16 |
| 4.75 | 1.01 | 0.93 | 1.28 | 1.39 | 0.93 | 1.63 | 1.66 | 0.23 | 0.11 | 0.23 |
| 4.85 | 0.79 | 0.96 | 1.19 | 1.11 | 0.99 | 1.37 | 1.48 | 0.35 | 0.08 | 0.34 |
| 4.95 | 0.77 | 1.03 | 1.04 | 0.91 | 1.04 | 1.03 | 1.23 | 0.59 | 0.03 | 0.54 |
| 5.05 | 0.79 | 1.07 | 0.86 | 0.77 | 1.09 | 0.79 | 1.05 | 0.87 | 0.02 | 0.87 |
| 5.15 | 0.68 | 1.11 | 0.76 | 0.64 | 1.11 | 0.63 | 0.87 | 1.26 | 0.02 | 1.19 |
| 5.25 | 0.83 | 1.10 | 0.70 | 0.54 | 1.13 | 0.53 | 0.72 | 1.95 | 0.01 | 1.78 |
| 5.35 | 0.65 | 1.14 | 0.58 | 0.51 | 1.15 | 0.47 | 0.67 | 2.61 | 0 | 2.55 |
| 5.45 | 0.89 | 1.09 | 0.51 | 0.46 | 1.14 | 0.48 | 0.65 | 3.06 | 0 | 3.15 |
| 5.55 | 0.73 | 1.10 | 0.41 | 0.42 | 1.15 | 0.56 | 0.65 | 3.31 | 0.01 | 3.59 |
| 5.65 | 0.77 | 1.07 | 0.36 | 0.33 | 1.15 | 0.65 | 0.72 | 3.70 | 0.02 | 3.97 |
| 5.75 | 0.79 | 1.07 | 0.28 | 0.35 | 1.10 | 0.86 | 0.85 | 3.51 | 0.03 | 3.82 |
| 5.85 | 0.90 | 1.06 | 0.31 | 0.31 | 1.08 | 1.06 | 0.95 | 3.38 | 0.06 | 3.40 |
| 5.95 | 0.89 | 1.04 | 0.35 | 0.36 | 1.05 | 1.22 | 1.13 | 2.68 | 0.10 | 2.83 |

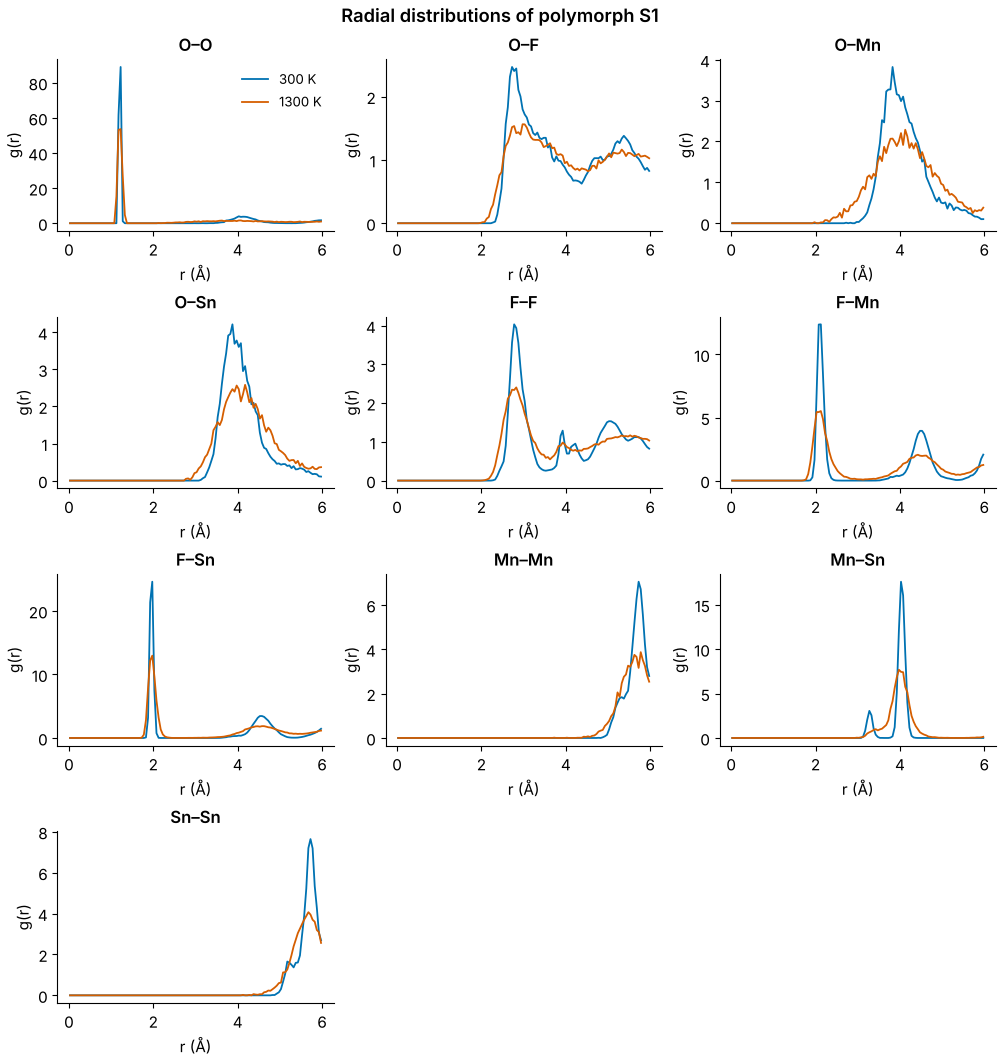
The radial distribution of each pair of elements in polymorph S1, at 300 and 1300 K.

The number of neighbours is the integral of 4πr²ρ g(r) out to the minimum after the first peak, on the finer steps. A peak under 0.8 doesn't count, and a pair is left out unless g(r), smoothed, then falls to under 1 and under 0.6 of the peak within the range gathered.

| T (K) | Pair | Peak (Å) | Height | Minimum (Å) | Of the second round the first | Of the first round the second |
| --- | --- | --- | --- | --- | --- | --- |
| 300 | O–O | 1.23 | 89.0 | 1.45 | 1.00 | 1.00 |
| 550 | O–O | 1.23 | 77.0 | 1.45 | 1.00 | 1.00 |
| 800 | O–O | 1.23 | 74.3 | 1.45 | 1.00 | 1.00 |
| 1050 | O–O | 1.23 | 63.5 | 1.50 | 1.00 | 1.00 |
| 1300 | O–O | 1.23 | 53.6 | 1.50 | 1.00 | 1.00 |
| 300 | O–F | 2.73 | 2.5 | 4.35 | 14.94 | 2.49 |
| 550 | O–F | 2.83 | 2.1 | 4.30 | 14.31 | 2.39 |
| 800 | O–F | 2.78 | 1.8 | 4.30 | 14.14 | 2.36 |
| 1050 | O–F | 2.88 | 1.7 | 4.45 | 15.26 | 2.54 |
| 1300 | O–F | 2.98 | 1.6 | 4.55 | 16.04 | 2.67 |
| 800 | O–Mn | 3.98 | 2.5 | 5.85 | 5.80 | 5.80 |
| 1050 | O–Mn | 3.98 | 2.3 | 5.75 | 5.75 | 5.75 |
| 1300 | O–Mn | 4.12 | 2.3 | 5.85 | 5.84 | 5.84 |
| 800 | O–Sn | 3.88 | 2.9 | 5.75 | 5.70 | 5.70 |
| 1050 | O–Sn | 3.78 | 2.6 | 5.75 | 5.73 | 5.73 |
| 1300 | O–Sn | 3.98 | 2.6 | 5.85 | 5.84 | 5.84 |
| 300 | F–F | 2.78 | 4.0 | 3.55 | 8.13 | 8.13 |
| 550 | F–F | 2.78 | 3.3 | 3.60 | 8.26 | 8.26 |
| 800 | F–F | 2.78 | 2.9 | 3.65 | 8.42 | 8.42 |
| 1050 | F–F | 2.73 | 2.5 | 3.65 | 8.42 | 8.42 |
| 1300 | F–F | 2.83 | 2.4 | 3.65 | 8.36 | 8.36 |
| 300 | F–Mn | 2.12 | 12.4 | 2.75 | 1.00 | 6.00 |
| 550 | F–Mn | 2.12 | 9.7 | 3.20 | 1.00 | 6.00 |
| 800 | F–Mn | 2.12 | 7.5 | 3.15 | 1.00 | 5.98 |
| 1050 | F–Mn | 2.08 | 6.5 | 3.20 | 1.00 | 5.97 |
| 1300 | F–Mn | 2.12 | 5.5 | 3.15 | 0.99 | 5.94 |
| 300 | F–Sn | 1.98 | 24.6 | 2.30 | 1.00 | 6.00 |
| 550 | F–Sn | 1.98 | 19.3 | 2.40 | 1.00 | 6.00 |
| 800 | F–Sn | 1.98 | 16.2 | 2.45 | 1.00 | 6.00 |
| 1050 | F–Sn | 1.98 | 13.8 | 2.55 | 1.00 | 6.00 |
| 1300 | F–Sn | 1.98 | 13.0 | 2.60 | 1.00 | 6.00 |
| 300 | Mn–Sn | 3.28 | 3.0 | 3.65 | 0.50 | 0.50 |
| 550 | Mn–Sn | 3.33 | 2.2 | 3.65 | 0.50 | 0.50 |
| 800 | Mn–Sn | 3.38 | 1.4 | 3.65 | 0.47 | 0.47 |
| 1300 | Mn–Sn | 3.98 | 7.7 | 5.45 | 5.50 | 5.50 |

### Vibrational spectra

Each element's spectrum is the power of the Fourier transform of its velocities, in overlapping windows of 4 ps, with the frequencies corrected for the time step. For comparison the 1296 harmonic modes of the same box were found at 0 K by finite displacements, up to 48.2 THz, and 1 of them is imaginary, down to 0.47i THz. Those are counted as real here. The difference between the two is from expansion and anharmonic motion.

The spectrum of O in 1/THz, smoothed by a Gaussian of σ = 0.60 THz, up to 54.5 THz and without the empty rows:

| THz | Harmonic | 300 K | 550 K | 800 K | 1050 K | 1300 K |
| --- | --- | --- | --- | --- | --- | --- |
| 0.50 | 0.084 | 0.077 | 0.072 | 0.062 | 0.051 | 0.046 |
| 1.50 | 0.097 | 0.103 | 0.112 | 0.135 | 0.132 | 0.135 |
| 2.50 | 0.072 | 0.100 | 0.120 | 0.160 | 0.176 | 0.183 |
| 3.50 | 0.130 | 0.173 | 0.179 | 0.179 | 0.173 | 0.171 |
| 4.50 | 0.231 | 0.208 | 0.170 | 0.143 | 0.119 | 0.116 |
| 5.50 | 0.174 | 0.120 | 0.089 | 0.078 | 0.064 | 0.063 |
| 6.50 | 0.026 | 0.042 | 0.038 | 0.038 | 0.033 | 0.033 |
| 7.50 | 0.007 | 0.019 | 0.020 | 0.022 | 0.020 | 0.019 |
| 8.50 | 0.002 | 0.010 | 0.012 | 0.013 | 0.012 | 0.012 |
| 9.50 | 0.001 | 0.005 | 0.006 | 0.007 | 0.007 | 0.007 |
| 10.50 | 0.000 | 0.003 | 0.003 | 0.004 | 0.004 | 0.005 |
| 11.50 | 0.000 | 0.001 | 0.002 | 0.003 | 0.003 | 0.003 |
| 12.50 | 0.000 | 0.001 | 0.001 | 0.002 | 0.002 | 0.002 |
| 13.50 | 0.000 | 0.000 | 0.001 | 0.001 | 0.001 | 0.001 |
| 14.50 | 0.000 | 0.000 | 0.001 | 0.001 | 0.001 | 0.001 |
| 15.50 | 0.000 | 0.000 | 0.000 | 0.000 | 0.001 | 0.001 |
| 16.50 | 0.000 | 0.000 | 0.000 | 0.000 | 0.000 | 0.001 |
| 39.50 | 0.000 | 0.000 | 0.000 | 0.000 | 0.000 | 0.001 |
| 40.50 | 0.000 | 0.000 | 0.000 | 0.000 | 0.001 | 0.001 |
| 41.50 | 0.000 | 0.000 | 0.000 | 0.000 | 0.002 | 0.003 |
| 42.50 | 0.000 | 0.001 | 0.001 | 0.001 | 0.005 | 0.005 |
| 43.50 | 0.000 | 0.001 | 0.003 | 0.003 | 0.009 | 0.010 |
| 44.50 | 0.000 | 0.001 | 0.003 | 0.005 | 0.012 | 0.015 |
| 45.50 | 0.000 | 0.001 | 0.003 | 0.006 | 0.019 | 0.022 |
| 46.50 | 0.002 | 0.005 | 0.011 | 0.016 | 0.037 | 0.035 |
| 47.50 | 0.055 | 0.056 | 0.074 | 0.054 | 0.047 | 0.040 |
| 48.50 | 0.099 | 0.056 | 0.054 | 0.038 | 0.032 | 0.029 |
| 49.50 | 0.011 | 0.005 | 0.006 | 0.010 | 0.016 | 0.018 |
| 50.50 | 0.000 | 0.001 | 0.003 | 0.006 | 0.008 | 0.010 |
| 51.50 | 0.000 | 0.001 | 0.003 | 0.003 | 0.003 | 0.004 |
| 52.50 | 0.000 | 0.001 | 0.002 | 0.001 | 0.001 | 0.001 |

The spectrum of F in 1/THz, smoothed by a Gaussian of σ = 0.60 THz, up to 54.5 THz and without the empty rows:

| THz | Harmonic | 300 K | 550 K | 800 K | 1050 K | 1300 K |
| --- | --- | --- | --- | --- | --- | --- |
| 0.50 | 0.022 | 0.013 | 0.012 | 0.013 | 0.015 | 0.017 |
| 1.50 | 0.061 | 0.056 | 0.053 | 0.051 | 0.051 | 0.054 |
| 2.50 | 0.085 | 0.087 | 0.086 | 0.082 | 0.080 | 0.080 |
| 3.50 | 0.076 | 0.078 | 0.077 | 0.076 | 0.075 | 0.076 |
| 4.50 | 0.100 | 0.097 | 0.092 | 0.088 | 0.084 | 0.083 |
| 5.50 | 0.092 | 0.095 | 0.091 | 0.088 | 0.084 | 0.082 |
| 6.50 | 0.093 | 0.090 | 0.083 | 0.083 | 0.081 | 0.080 |
| 7.50 | 0.077 | 0.089 | 0.090 | 0.091 | 0.091 | 0.089 |
| 8.50 | 0.039 | 0.049 | 0.053 | 0.060 | 0.065 | 0.067 |
| 9.50 | 0.020 | 0.023 | 0.025 | 0.031 | 0.036 | 0.037 |
| 10.50 | 0.010 | 0.014 | 0.016 | 0.019 | 0.021 | 0.023 |
| 11.50 | 0.014 | 0.012 | 0.012 | 0.014 | 0.016 | 0.019 |
| 12.50 | 0.003 | 0.007 | 0.010 | 0.014 | 0.019 | 0.022 |
| 13.50 | 0.003 | 0.013 | 0.021 | 0.027 | 0.031 | 0.031 |
| 14.50 | 0.037 | 0.040 | 0.043 | 0.041 | 0.039 | 0.037 |
| 15.50 | 0.053 | 0.040 | 0.040 | 0.041 | 0.042 | 0.041 |
| 16.50 | 0.034 | 0.043 | 0.050 | 0.048 | 0.044 | 0.042 |
| 17.50 | 0.066 | 0.054 | 0.049 | 0.045 | 0.042 | 0.040 |
| 18.50 | 0.046 | 0.047 | 0.048 | 0.042 | 0.037 | 0.032 |
| 19.50 | 0.053 | 0.038 | 0.029 | 0.023 | 0.019 | 0.017 |
| 20.50 | 0.014 | 0.009 | 0.008 | 0.008 | 0.008 | 0.008 |
| 21.50 | 0.000 | 0.002 | 0.003 | 0.004 | 0.005 | 0.005 |
| 22.50 | 0.000 | 0.001 | 0.002 | 0.002 | 0.003 | 0.003 |
| 23.50 | 0.000 | 0.001 | 0.001 | 0.002 | 0.002 | 0.002 |
| 24.50 | 0.000 | 0.000 | 0.001 | 0.001 | 0.002 | 0.002 |
| 25.50 | 0.000 | 0.000 | 0.001 | 0.001 | 0.001 | 0.001 |
| 26.50 | 0.000 | 0.000 | 0.000 | 0.001 | 0.001 | 0.001 |
| 27.50 | 0.000 | 0.000 | 0.000 | 0.001 | 0.001 | 0.001 |
| 28.50 | 0.000 | 0.000 | 0.000 | 0.000 | 0.001 | 0.001 |
| 29.50 | 0.000 | 0.000 | 0.000 | 0.000 | 0.001 | 0.001 |

The spectrum of Mn in 1/THz, smoothed by a Gaussian of σ = 0.60 THz, up to 54.5 THz and without the empty rows:

| THz | Harmonic | 300 K | 550 K | 800 K | 1050 K | 1300 K |
| --- | --- | --- | --- | --- | --- | --- |
| 0.50 | 0.017 | 0.015 | 0.019 | 0.019 | 0.020 | 0.025 |
| 1.50 | 0.051 | 0.052 | 0.058 | 0.060 | 0.064 | 0.072 |
| 2.50 | 0.042 | 0.049 | 0.058 | 0.066 | 0.076 | 0.089 |
| 3.50 | 0.027 | 0.043 | 0.059 | 0.079 | 0.102 | 0.120 |
| 4.50 | 0.080 | 0.116 | 0.142 | 0.163 | 0.175 | 0.181 |
| 5.50 | 0.214 | 0.236 | 0.232 | 0.216 | 0.192 | 0.174 |
| 6.50 | 0.220 | 0.185 | 0.154 | 0.133 | 0.114 | 0.101 |
| 7.50 | 0.120 | 0.100 | 0.085 | 0.078 | 0.072 | 0.064 |
| 8.50 | 0.124 | 0.097 | 0.084 | 0.075 | 0.068 | 0.060 |
| 9.50 | 0.067 | 0.059 | 0.052 | 0.049 | 0.048 | 0.043 |
| 10.50 | 0.013 | 0.019 | 0.020 | 0.022 | 0.023 | 0.023 |
| 11.50 | 0.009 | 0.009 | 0.010 | 0.011 | 0.012 | 0.012 |
| 12.50 | 0.002 | 0.004 | 0.005 | 0.006 | 0.007 | 0.008 |
| 13.50 | 0.000 | 0.002 | 0.003 | 0.004 | 0.005 | 0.005 |
| 14.50 | 0.002 | 0.002 | 0.003 | 0.003 | 0.004 | 0.004 |
| 15.50 | 0.002 | 0.002 | 0.002 | 0.002 | 0.003 | 0.003 |
| 16.50 | 0.001 | 0.001 | 0.002 | 0.002 | 0.002 | 0.003 |
| 17.50 | 0.001 | 0.001 | 0.002 | 0.002 | 0.003 | 0.003 |
| 18.50 | 0.002 | 0.002 | 0.003 | 0.003 | 0.003 | 0.003 |
| 19.50 | 0.004 | 0.003 | 0.002 | 0.002 | 0.002 | 0.002 |
| 20.50 | 0.001 | 0.001 | 0.001 | 0.001 | 0.001 | 0.001 |
| 21.50 | 0.000 | 0.000 | 0.001 | 0.001 | 0.001 | 0.001 |
| 22.50 | 0.000 | 0.000 | 0.000 | 0.001 | 0.001 | 0.001 |
| 23.50 | 0.000 | 0.000 | 0.000 | 0.000 | 0.001 | 0.001 |

The spectrum of Sn in 1/THz, smoothed by a Gaussian of σ = 0.60 THz, up to 54.5 THz and without the empty rows:

| THz | Harmonic | 300 K | 550 K | 800 K | 1050 K | 1300 K |
| --- | --- | --- | --- | --- | --- | --- |
| 0.50 | 0.037 | 0.036 | 0.042 | 0.044 | 0.047 | 0.055 |
| 1.50 | 0.125 | 0.129 | 0.140 | 0.141 | 0.142 | 0.149 |
| 2.50 | 0.144 | 0.155 | 0.161 | 0.154 | 0.149 | 0.146 |
| 3.50 | 0.101 | 0.102 | 0.092 | 0.094 | 0.089 | 0.087 |
| 4.50 | 0.050 | 0.049 | 0.045 | 0.047 | 0.047 | 0.046 |
| 5.50 | 0.030 | 0.034 | 0.035 | 0.037 | 0.039 | 0.038 |
| 6.50 | 0.061 | 0.061 | 0.058 | 0.061 | 0.062 | 0.062 |
| 7.50 | 0.102 | 0.104 | 0.098 | 0.099 | 0.098 | 0.095 |
| 8.50 | 0.117 | 0.100 | 0.090 | 0.088 | 0.085 | 0.083 |
| 9.50 | 0.052 | 0.048 | 0.043 | 0.045 | 0.046 | 0.044 |
| 10.50 | 0.008 | 0.014 | 0.015 | 0.018 | 0.019 | 0.019 |
| 11.50 | 0.003 | 0.006 | 0.007 | 0.008 | 0.010 | 0.010 |
| 12.50 | 0.001 | 0.003 | 0.004 | 0.006 | 0.007 | 0.009 |
| 13.50 | 0.000 | 0.002 | 0.004 | 0.006 | 0.009 | 0.010 |
| 14.50 | 0.002 | 0.005 | 0.007 | 0.010 | 0.014 | 0.016 |
| 15.50 | 0.005 | 0.010 | 0.018 | 0.023 | 0.027 | 0.027 |
| 16.50 | 0.024 | 0.038 | 0.046 | 0.041 | 0.036 | 0.032 |
| 17.50 | 0.070 | 0.053 | 0.043 | 0.034 | 0.029 | 0.026 |
| 18.50 | 0.034 | 0.028 | 0.026 | 0.022 | 0.019 | 0.017 |
| 19.50 | 0.022 | 0.015 | 0.012 | 0.010 | 0.010 | 0.008 |
| 20.50 | 0.005 | 0.003 | 0.003 | 0.004 | 0.004 | 0.004 |
| 21.50 | 0.000 | 0.001 | 0.001 | 0.002 | 0.002 | 0.002 |
| 22.50 | 0.000 | 0.001 | 0.001 | 0.001 | 0.001 | 0.002 |
| 23.50 | 0.000 | 0.000 | 0.001 | 0.001 | 0.001 | 0.001 |
| 24.50 | 0.000 | 0.000 | 0.000 | 0.001 | 0.001 | 0.001 |
| 25.50 | 0.000 | 0.000 | 0.000 | 0.000 | 0.001 | 0.001 |
| 26.50 | 0.000 | 0.000 | 0.000 | 0.000 | 0.001 | 0.001 |
| 27.50 | 0.000 | 0.000 | 0.000 | 0.000 | 0.001 | 0.001 |
| 28.50 | 0.000 | 0.000 | 0.000 | 0.000 | 0.001 | 0.001 |
| 29.50 | 0.000 | 0.000 | 0.000 | 0.000 | 0.001 | 0.001 |

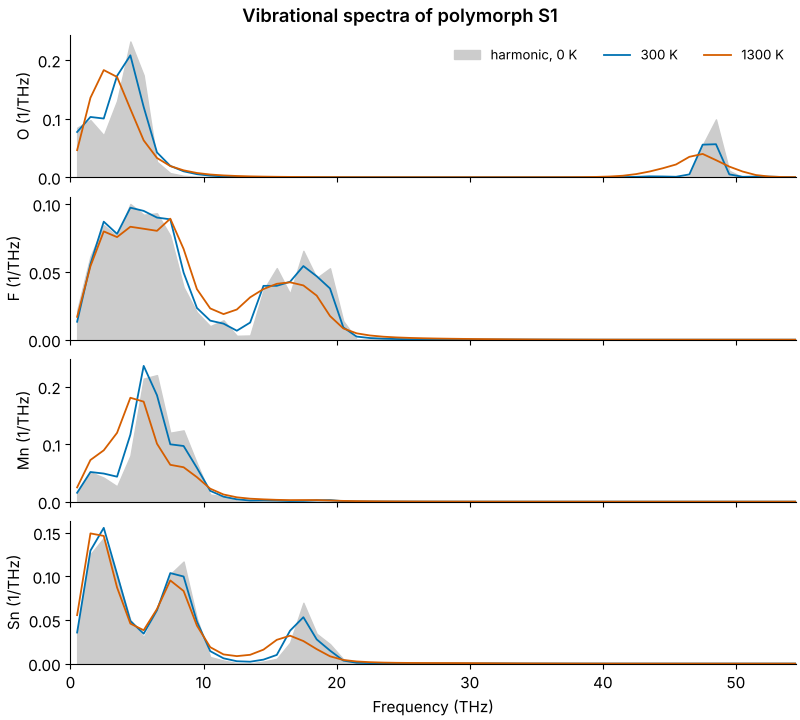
Each element's vibrational spectrum in polymorph S1, from its velocities at 300 and 1300 K, over the harmonic spectrum of the same box at 0 K (grey). Each curve has an area of 1.

Each element's mean frequency is the first moment of its spectrum before smoothing, from 0.2 THz to a quarter above the highest harmonic mode. Broad tails count in it, so it can rise while the peaks fall. The table has it in THz, with the error from the scatter between parts of the run, and its change from the harmonic one.

| Element | Harmonic | 300 K | 550 K | 800 K | 1050 K | 1300 K |
| --- | --- | --- | --- | --- | --- | --- |
| O | 11.12 | 9.46 ± 0.11 (−14.9%) | 10.94 ± 0.31 (−1.6%) | 10.01 ± 0.12 (−10.0%) | 12.01 ± 0.13 (+8.0%) | 12.00 ± 0.18 (+7.9%) |
| F | 8.79 | 8.76 ± 0.10 (−0.4%) | 8.91 ± 0.11 (+1.3%) | 8.90 ± 0.03 (+1.2%) | 8.91 ± 0.03 (+1.3%) | 8.81 ± 0.02 (+0.2%) |
| Mn | 6.32 | 6.13 ± 0.02 (−3.0%) | 5.94 ± 0.02 (−5.9%) | 5.84 ± 0.03 (−7.5%) | 5.73 ± 0.01 (−9.3%) | 5.54 ± 0.03 (−12.3%) |
| Sn | 6.99 | 6.85 ± 0.09 (−1.9%) | 6.83 ± 0.08 (−2.3%) | 6.76 ± 0.03 (−3.3%) | 6.77 ± 0.03 (−3.1%) | 6.63 ± 0.05 (−5.2%) |

In the runs beside the melt the potential warned, for 62% of the configurations, that its answers are less reliable.

